# Simulated properties of In2Ni3Si3, polymorph S3 (part 3 of 3)

The nominal charges in In2Ni3Si3 are In +3, Ni +2 and Si -4. A structure search gave the polymorphs and their orderings their names. “The learned potential” is the interatomic potential of that search. PET-MAD and PET-OMat are open learned potentials, and are named wherever they're used. Our DFT code, like VASP, is a plane-wave DFT code. These logs supplement a report on the compound, whose other calculations supply the inputs that aren't derived here.

S3, an ordered state, as partly relaxed in r²SCAN+rVV10 with no U, in fractional coordinates:
P1; a 3.753, b 4.750, c 54.648, α 88.1, β 88.1, γ 90.0
In 0.614 0.955 0.232
In 0.107 0.495 0.246
In 0.943 0.294 0.579
In 0.995 0.946 0.475
In 0.020 0.765 0.423
In 0.209 0.163 0.035
In 0.702 0.681 0.053
In 0.510 0.317 0.443
In 0.855 0.569 0.756
In 0.348 0.110 0.771
In 0.482 0.529 0.501
In 0.236 0.659 0.001
In 0.259 0.408 0.949
In 0.968 0.112 0.527
In 0.453 0.742 0.559
In 0.752 0.949 0.965
Si 0.570 0.417 0.321
Si 0.152 0.034 0.157
Si 0.640 0.565 0.180
Si 0.082 0.885 0.298
Si 0.592 0.175 0.277
Si 0.129 0.275 0.201
Si 0.165 0.575 0.129
Si 0.556 0.874 0.349
Si 0.045 0.399 0.373
Si 0.677 0.053 0.105
Si 0.188 0.337 0.083
Si 0.534 0.114 0.395
Si 0.810 0.034 0.846
Si 0.392 0.645 0.681
Si 0.881 0.178 0.705
Si 0.322 0.503 0.822
Si 0.833 0.793 0.801
Si 0.370 0.888 0.725
Si 0.406 0.187 0.653
Si 0.796 0.492 0.874
Si 0.285 0.018 0.897
Si 0.918 0.661 0.629
Si 0.429 0.945 0.608
Si 0.774 0.734 0.919
Ni 0.084 0.377 0.293
Ni 0.637 0.073 0.184
Ni 0.063 0.644 0.335
Ni 0.063 0.144 0.335
Ni 0.130 0.756 0.199
Ni 0.591 0.694 0.278
Ni 0.678 0.540 0.102
Ni 0.043 0.913 0.376
Ni 0.659 0.806 0.143
Ni 0.659 0.306 0.143
Ni 0.537 0.596 0.390
Ni 0.186 0.854 0.087
Ni 0.324 0.995 0.818
Ni 0.878 0.686 0.709
Ni 0.303 0.262 0.859
Ni 0.303 0.762 0.859
Ni 0.371 0.369 0.724
Ni 0.832 0.311 0.803
Ni 0.920 0.147 0.626
Ni 0.283 0.530 0.901
Ni 0.899 0.417 0.667
Ni 0.899 0.917 0.667
Ni 0.776 0.216 0.915
Ni 0.426 0.463 0.612
In has 0 to 3 Si at 2.71–3.45 Å (uncounted ones from 3.41); Ni has 5 or 6 Si at 2.28–2.65 Å; Si–Si contacts of 2.57–2.58 Å.
By those neighbours, the In polyhedra share corners and edges with one another and form isolated groups and chains; the Ni polyhedra share corners, edges and faces with one another and form sheets. All the bonds between cations and anions together form isolated groups and sheets.

A calculation below may use another cell or other axes, or relax the structure again.

## Thermal expansion and heat capacity of polymorph S3

The phonons here are calculated in the learned interatomic potential that was used for the structure search.

A harmonic crystal doesn't expand. A real one does because its frequencies change with strain, so that straining it can lower the phonons' free energy at the cost of some elastic energy. Two routes are taken. The first expands to first order about the static structure, which gives every direction. The second finds the least of the free energy over several volumes, which also gives the bulk modulus against temperature, but it keeps the static shape of the cell at each volume. Neither includes the change of frequency that the phonons' own amplitudes bring.

### Polymorph S3

The structure (P1, 64 atoms) was taken from DFT and relaxed again in the learned potential, since phonons need a structure at rest in the forces that are used. Its volume went from 15.204 to 15.200 Å³ per atom, a change of 0.0%, and the furthest that an atom moved within the cell was 0.112 Å. The conventional cell is then a = 3.765, b = 4.743 and c = 54.545 Å, with α = 88.2°, β = 88.0° and γ = 90.0°.

The force constants come from moving each of the 64 atoms of the primitive cell by ±0.02 Å along three axes, in a supercell of 3392 atoms whose shortest repeat is 32.5 Å. On a mesh of 16×14×2 wave vectors, which avoids Γ, the frequencies reach 13.21 THz and average 6.10 THz. As interpolated, the lowest is imaginary, at 0.50i THz, and the 0.06% of the modes that are imaginary or under 0.1 THz are left out of every sum.

The softest interpolated modes were calculated again in supercells that hold their wave vectors, which are given in the conventional cell's reciprocal axes.

| q | Atoms in the supercell | Lowest mode as interpolated (THz) | Calculated directly (THz) |
| --- | --- | --- | --- |
| (1/2, 1/2, 0) | 128 | 0.52i | 0.53i |

The mesh's modes are spread as follows, per atom of the crystal. Each mode is divided among the elements by their shares of its kinetic energy.

| Frequency (THz) | All | Si | Ni | In |
| --- | --- | --- | --- | --- |
| 0.00 to 0.44 | 0.0114 | 0.0002 | 0.0003 | 0.0109 |
| 0.44 to 0.88 | 0.0601 | 0.0008 | 0.0017 | 0.0576 |
| 0.88 to 1.32 | 0.0558 | 0.0019 | 0.0051 | 0.0488 |
| 1.32 to 1.76 | 0.0958 | 0.0044 | 0.0141 | 0.0773 |
| 1.76 to 2.20 | 0.1399 | 0.0086 | 0.0333 | 0.0979 |
| 2.20 to 2.64 | 0.1296 | 0.0123 | 0.0475 | 0.0698 |
| 2.64 to 3.08 | 0.1424 | 0.0135 | 0.0472 | 0.0817 |
| 3.08 to 3.52 | 0.1616 | 0.0182 | 0.0644 | 0.0789 |
| 3.52 to 3.96 | 0.2208 | 0.0208 | 0.1086 | 0.0914 |
| 3.96 to 4.40 | 0.1479 | 0.0146 | 0.0813 | 0.0520 |
| 4.40 to 4.84 | 0.1415 | 0.0162 | 0.0743 | 0.0510 |
| 4.84 to 5.28 | 0.0911 | 0.0188 | 0.0627 | 0.0096 |
| 5.28 to 5.73 | 0.0912 | 0.0261 | 0.0619 | 0.0032 |
| 5.73 to 6.17 | 0.1107 | 0.0340 | 0.0734 | 0.0032 |
| 6.17 to 6.61 | 0.1055 | 0.0413 | 0.0606 | 0.0036 |
| 6.61 to 7.05 | 0.1154 | 0.0554 | 0.0570 | 0.0030 |
| 7.05 to 7.49 | 0.1325 | 0.0689 | 0.0604 | 0.0032 |
| 7.49 to 7.93 | 0.1087 | 0.0604 | 0.0465 | 0.0018 |
| 7.93 to 8.37 | 0.1059 | 0.0657 | 0.0392 | 0.0010 |
| 8.37 to 8.81 | 0.0818 | 0.0515 | 0.0296 | 0.0007 |
| 8.81 to 9.25 | 0.0688 | 0.0543 | 0.0143 | 0.0002 |
| 9.25 to 9.69 | 0.0986 | 0.0761 | 0.0221 | 0.0004 |
| 9.69 to 10.13 | 0.1204 | 0.0948 | 0.0252 | 0.0004 |
| 10.13 to 10.57 | 0.0698 | 0.0504 | 0.0191 | 0.0002 |
| 10.57 to 11.01 | 0.0658 | 0.0520 | 0.0137 | 0.0002 |
| 11.01 to 11.45 | 0.1872 | 0.1578 | 0.0289 | 0.0005 |
| 11.45 to 11.89 | 0.0251 | 0.0197 | 0.0053 | 0.0000 |
| 11.89 to 12.33 | 0.0583 | 0.0469 | 0.0115 | 0.0000 |
| 12.33 to 12.77 | 0.0405 | 0.0317 | 0.0088 | 0.0000 |
| 12.77 to 13.21 | 0.0145 | 0.0076 | 0.0069 | 0.0000 |

#### Heat capacity and entropy

With x = hν/kT, a mode adds k·x²eˣ/(eˣ − 1)² to the heat capacity, k[x/(eˣ − 1) − ln(1 − e⁻ˣ)] to the entropy, and hν/2 + kT ln(1 − e⁻ˣ) to the free energy. These are averaged over the mesh, and given per atom. The mean square frequency is 48.07 THz², which corresponds to a Debye temperature of (h/k)·√(5⟨ν²⟩/3) = 430 K.

| T (K) | Free energy (meV) | Energy (meV) | Entropy (k) | Cv (k) | Cv (J/(g K)) |
| --- | --- | --- | --- | --- | --- |
| 0 | 37.87 | 37.87 | 0.0000 | 0.0000 | 0.0000 |
| 30 | 37.69 | 38.20 | 0.1978 | 0.3646 | 0.0495 |
| 40 | 37.47 | 38.61 | 0.3308 | 0.5712 | 0.0775 |
| 50 | 37.12 | 39.19 | 0.4805 | 0.7770 | 0.1055 |
| 75 | 35.65 | 41.38 | 0.8867 | 1.2456 | 0.1691 |
| 100 | 33.29 | 44.49 | 1.2998 | 1.6299 | 0.2213 |
| 125 | 30.06 | 48.34 | 1.6971 | 1.9281 | 0.2617 |
| 150 | 26.00 | 52.75 | 2.0695 | 2.1528 | 0.2922 |
| 200 | 15.62 | 62.72 | 2.7331 | 2.4472 | 0.3322 |
| 250 | 2.59 | 73.66 | 3.2991 | 2.6176 | 0.3554 |
| 300 | −12.70 | 85.18 | 3.7863 | 2.7221 | 0.3695 |
| 350 | −29.95 | 97.07 | 4.2114 | 2.7897 | 0.3787 |
| 400 | −48.92 | 109.19 | 4.5871 | 2.8357 | 0.3850 |
| 450 | −69.42 | 121.48 | 4.9231 | 2.8682 | 0.3894 |
| 500 | −91.30 | 133.90 | 5.2265 | 2.8919 | 0.3926 |
| 600 | −138.69 | 158.96 | 5.7568 | 2.9235 | 0.3969 |
| 700 | −190.29 | 184.25 | 6.2091 | 2.9430 | 0.3995 |
| 800 | −245.53 | 209.67 | 6.6030 | 2.9558 | 0.4013 |
| 900 | −303.96 | 235.18 | 6.9516 | 2.9646 | 0.4025 |
| 1000 | −365.24 | 260.75 | 7.2643 | 2.9709 | 0.4033 |

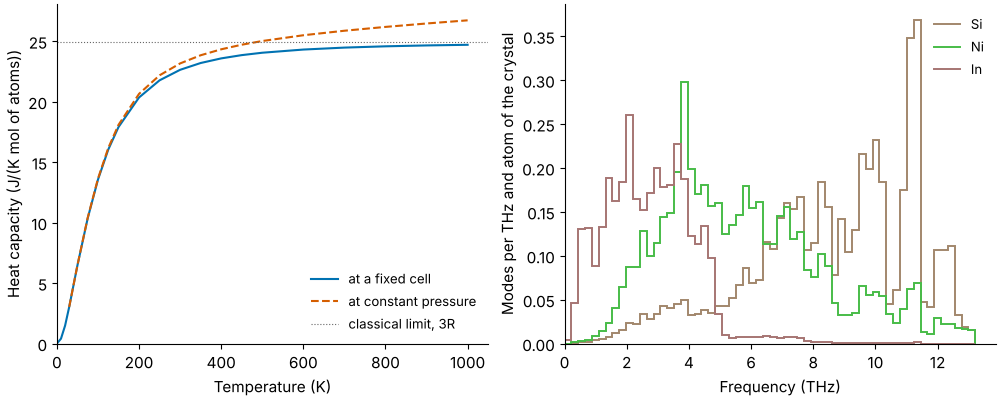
The lattice's heat capacity in S3 (left), and the density of the phonons from which it comes, divided among the elements by their shares of each mode's kinetic energy (right).

#### Stiffness

The cell was strained by ±0.6% in each of the six Voigt directions, with shears as engineering strains, and its atoms were relaxed each time. x, y and z are the Cartesian axes in which the conventional cell's unit vectors are a = (1.000, 0.000, 0.000), b = (0.000, 1.000, −0.001), c = (0.034, 0.033, 0.999). Stresses are in GPa, and positive in tension.

| Strain | xx | yy | zz | yz | xz | xy | Energy (meV/atom) | Largest shift (Å) |
| --- | --- | --- | --- | --- | --- | --- | --- | --- |
| +xx | 1.157 | 0.500 | 0.331 | −0.024 | 0.001 | 0.000 | 0.333 | 0.020 |
| −xx | −1.194 | −0.525 | −0.344 | 0.029 | 0.001 | 0.001 | 0.340 | 0.026 |
| +yy | 0.507 | 1.272 | 0.348 | 0.003 | 0.001 | 0.001 | 0.369 | 0.030 |
| −yy | −0.520 | −1.375 | −0.365 | 0.006 | 0.001 | 0.001 | 0.388 | 0.025 |
| +zz | 0.323 | 0.344 | 0.642 | 0.053 | 0.001 | 0.001 | 0.187 | 0.052 |
| −zz | −0.346 | −0.370 | −0.722 | −0.056 | 0.001 | 0.001 | 0.203 | 0.050 |
| +yz | −0.027 | −0.007 | 0.051 | 0.145 | 0.001 | 0.000 | 0.044 | 0.043 |
| −yz | 0.024 | −0.002 | −0.066 | −0.141 | 0.001 | 0.000 | 0.042 | 0.041 |
| +xz | 0.001 | 0.000 | 0.003 | 0.004 | 0.093 | −0.030 | 0.027 | 0.078 |
| −xz | 0.000 | 0.000 | 0.003 | 0.004 | −0.090 | 0.032 | 0.025 | 0.075 |
| +xy | −0.007 | 0.000 | 0.006 | 0.004 | −0.031 | 0.365 | 0.104 | 0.100 |
| −xy | −0.007 | −0.001 | 0.006 | 0.003 | 0.033 | −0.363 | 0.103 | 0.103 |

Each column of the stiffness is the difference between two such stresses over 0.012. So C₁₁ = (1.157 − (−1.194))/0.012 = 195.9 GPa. Making the matrix symmetric and giving it the relaxed structure's symmetry changes no entry by more than 0.4 GPa.

| C (GPa) | xx | yy | zz | yz | xz | xy |
| --- | --- | --- | --- | --- | --- | --- |
| xx | 195.9 | 85.5 | 56.0 | −4.3 | 0.0 | 0.0 |
| yy | 85.5 | 220.6 | 59.5 | −0.3 | 0.0 | 0.0 |
| zz | 56.0 | 59.5 | 113.6 | 9.4 | 0.0 | 0.0 |
| yz | −4.3 | −0.3 | 9.4 | 23.9 | 0.0 | 0.0 |
| xz | 0.0 | 0.0 | 0.0 | 0.0 | 15.2 | −5.2 |
| xy | 0.0 | 0.0 | 0.0 | 0.0 | −5.2 | 60.7 |

Its least eigenvalue is 14.6 GPa, so it resists every strain. Its inverse is the compliance S, and one over the sum of S's upper left nine entries is the static bulk modulus under even pressure, 90.9 GPa.

#### Grüneisen parameters

The force constants were calculated again in each of the twelve strained cells. A mode with eigenvector e and angular frequency ω then has γᵢ = −⟨e|∂D/∂εᵢ|e⟩/(2ω²) = −∂ln ω/∂εᵢ, where D is the dynamical matrix, and its volume parameter is the mean of γ along x, y and z. The optical modes at Γ are these. Modes within 0.005 THz share their mean. No separate long-range electric term is added to the phonons, so the splitting of longitudinal from transverse optical modes is missing at Γ and rough near it.

| Mode | THz | Mostly | γ xx | γ yy | γ zz | γ volume |
| --- | --- | --- | --- | --- | --- | --- |
| 4 | 0.20 | In 46% | 1.73 | 0.94 | −11.48 | −2.94 |
| 5 | 0.28 | Ni 48% | 0.79 | 7.42 | 11.14 | 6.45 |
| 6 | 0.45 | In 86% | 2.39 | 2.79 | 5.53 | 3.57 |
| 7 | 0.48 | In 78% | 3.44 | 0.56 | 2.06 | 2.02 |
| 8 | 0.53 | In 74% | 2.91 | 2.59 | −1.80 | 1.23 |
| 9 | 0.61 | In 45% | 3.97 | 5.24 | 12.61 | 7.27 |
| 10 | 0.70 | In 64% | 1.92 | 4.81 | 6.52 | 4.42 |
| 11 | 0.77 | In 70% | 2.70 | 0.27 | 3.46 | 2.14 |
| 12 | 0.80 | Ni 45% | 1.30 | 2.57 | 4.13 | 2.67 |
| 13 | 0.87 | In 58% | 2.94 | 1.58 | 1.89 | 2.14 |
| 14 | 0.88 | In 87% | 0.56 | 4.26 | 6.35 | 3.72 |
| 15 | 0.98 | In 43% | 1.83 | 6.79 | 5.83 | 4.81 |
| 16 | 1.10 | In 75% | 0.78 | 2.06 | 4.61 | 2.48 |
| 17 | 1.10 | In 67% | 2.89 | 1.41 | 2.25 | 2.18 |
| 18 | 1.20 | In 63% | 2.67 | 1.40 | 2.22 | 2.09 |
| 19 | 1.25 | In 83% | 2.56 | 1.66 | 6.12 | 3.45 |
| 20 | 1.41 | In 64% | 4.28 | 1.00 | 0.87 | 2.05 |
| 21 | 1.43 | In 67% | 1.89 | 2.15 | 4.88 | 2.97 |
| 22 | 1.53 | In 50% | 1.51 | 1.89 | 5.97 | 3.12 |
| 23 | 1.55 | In 51% | 3.68 | 1.47 | 1.49 | 2.21 |
| 24 | 1.57 | In 64% | 1.53 | 2.30 | 3.60 | 2.48 |
| 25 | 1.78 | In 69% | 1.99 | 2.22 | 4.92 | 3.04 |
| 26 | 1.79 | In 50% | 2.68 | 1.47 | 3.17 | 2.44 |
| 27 | 1.79 | In 70% | 2.68 | 1.47 | 3.17 | 2.44 |
| 28 | 1.89 | In 69% | 1.92 | 2.92 | 2.53 | 2.46 |
| 29 | 1.91 | In 48% | 4.14 | 1.25 | 1.86 | 2.42 |
| 30 | 1.97 | In 72% | 1.45 | 2.64 | 3.61 | 2.57 |
| 31 | 2.06 | In 74% | 2.26 | 1.65 | 4.54 | 2.82 |
| 32 | 2.09 | In 58% | 3.98 | 1.21 | 2.80 | 2.66 |
| 33 | 2.18 | In 58% | 4.19 | 1.27 | 2.42 | 2.63 |
| 34 | 2.29 | In 51% | 4.78 | 1.23 | 2.16 | 2.72 |
| 35 | 2.32 | Ni 45% | 1.38 | 1.97 | 3.83 | 2.40 |
| 36 | 2.38 | In 52% | 1.17 | 1.98 | 3.85 | 2.33 |
| 37 | 2.44 | In 56% | 1.30 | 1.30 | 3.23 | 1.94 |
| 38 | 2.45 | Ni 48% | 1.09 | 1.91 | 2.68 | 1.89 |
| 39 | 2.47 | In 64% | 4.61 | 1.74 | 2.61 | 2.99 |
| 40 | 2.51 | In 53% | 1.29 | 1.67 | 2.79 | 1.92 |
| 41 | 2.57 | Ni 45% | 1.61 | 2.13 | 3.19 | 2.31 |
| 42 | 2.60 | Ni 45% | 5.90 | 1.13 | 1.46 | 2.83 |
| 43 | 2.66 | In 45% | 5.91 | 0.74 | 1.68 | 2.77 |
| 44 | 2.71 | In 51% | 1.81 | 1.82 | 3.79 | 2.47 |
| 45 | 2.72 | In 55% | 1.69 | 1.88 | 3.01 | 2.20 |
| 46 | 2.75 | In 59% | 4.45 | 1.58 | 3.21 | 3.08 |
| 47 | 2.78 | In 46% | 5.65 | 1.03 | 2.16 | 2.95 |
| 48 | 2.82 | In 66% | 1.38 | 1.80 | 1.29 | 1.49 |
| 49 | 2.98 | In 52% | 1.46 | 2.36 | 3.20 | 2.34 |
| 50 | 2.98 | Ni 54% | 6.23 | 1.31 | 0.97 | 2.84 |
| 51 | 2.99 | Ni 55% | 6.41 | 1.23 | 1.00 | 2.88 |
| 52 | 3.07 | In 47% | 1.67 | 1.71 | 2.88 | 2.09 |
| 53 | 3.15 | Ni 63% | 1.38 | 1.33 | 1.74 | 1.48 |
| 54 | 3.17 | Ni 55% | 1.41 | 1.56 | 2.28 | 1.75 |
| 55 | 3.26 | In 46% | 1.03 | 1.06 | 4.56 | 2.22 |
| 56 | 3.33 | Ni 62% | 0.74 | 1.52 | 1.61 | 1.29 |
| 57 | 3.35 | Ni 59% | 1.21 | 1.79 | 2.03 | 1.68 |
| 58 | 3.37 | In 60% | 4.21 | 3.11 | 1.97 | 3.09 |
| 59 | 3.40 | In 65% | 3.85 | 3.25 | 2.25 | 3.12 |
| 60 | 3.41 | In 57% | 4.46 | 2.62 | 2.47 | 3.18 |
| 61 | 3.42 | In 58% | 4.39 | 2.61 | 2.56 | 3.19 |
| 62 | 3.53 | In 66% | 2.14 | 1.61 | 3.14 | 2.30 |
| 63 | 3.62 | In 72% | 2.99 | 2.93 | 0.96 | 2.30 |
| 64 | 3.63 | In 72% | 2.99 | 2.93 | 0.96 | 2.30 |
| 65 | 3.64 | In 58% | 1.73 | 1.52 | 2.16 | 1.80 |
| 66 | 3.66 | In 76% | 1.96 | 1.46 | 1.80 | 1.74 |
| 67 | 3.70 | In 56% | 1.73 | 1.25 | 2.26 | 1.75 |
| 68 | 3.76 | Ni 51% | 1.93 | 1.29 | 2.76 | 1.99 |
| 69 | 3.81 | In 57% | 2.02 | 1.80 | 3.65 | 2.49 |
| 70 | 3.89 | Ni 67% | 2.01 | 0.45 | 2.20 | 1.55 |
| 71 | 3.90 | Ni 79% | 1.39 | 0.07 | 2.16 | 1.21 |
| 72 | 3.91 | Ni 78% | 1.45 | 0.36 | 2.42 | 1.41 |
| 73 | 3.97 | Ni 97% | 9.23 | 1.35 | 0.34 | 3.64 |
| 74 | 3.97 | Ni 97% | 9.23 | 1.35 | 0.34 | 3.64 |
| 75 | 4.02 | Ni 98% | 9.08 | 1.36 | 0.19 | 3.54 |
| 76 | 4.02 | Ni 97% | 8.99 | 1.64 | 0.38 | 3.67 |
| 77 | 4.06 | In 68% | 2.05 | 2.22 | 2.64 | 2.30 |
| 78 | 4.11 | In 70% | 2.19 | 2.07 | 2.68 | 2.31 |
| 79 | 4.14 | Ni 55% | 1.57 | 1.21 | 2.48 | 1.75 |
| 80 | 4.19 | Ni 61% | 1.41 | 1.03 | 2.25 | 1.56 |
| 81 | 4.22 | In 60% | 1.77 | 1.38 | 2.92 | 2.02 |
| 82 | 4.39 | In 65% | 2.25 | 1.41 | 3.62 | 2.42 |
| 83 | 4.42 | In 52% | 1.28 | 1.20 | 2.88 | 1.79 |
| 84 | 4.47 | Ni 48% | 0.56 | 1.25 | 2.10 | 1.30 |
| 85 | 4.50 | Ni 52% | 0.53 | 1.38 | 2.29 | 1.40 |
| 86 | 4.55 | In 60% | 1.03 | 1.85 | 2.11 | 1.66 |
| 87 | 4.59 | Ni 44% | 0.44 | 1.41 | 1.39 | 1.08 |
| 88 | 4.66 | In 75% | 1.80 | 2.36 | 2.39 | 2.18 |
| 89 | 4.70 | Ni 43% | 1.06 | 1.46 | 2.84 | 1.79 |
| 90 | 4.77 | Ni 55% | 1.54 | 1.65 | 2.31 | 1.83 |
| 91 | 4.80 | In 47% | 1.42 | 1.56 | 1.75 | 1.58 |
| 92 | 4.85 | In 75% | 1.63 | 1.53 | 4.10 | 2.42 |
| 93 | 5.42 | Ni 59% | 0.24 | 1.26 | 2.33 | 1.28 |
| 94 | 5.45 | Ni 59% | 0.28 | 1.16 | 2.41 | 1.28 |
| 95 | 5.73 | Ni 65% | 0.35 | 0.97 | 2.12 | 1.15 |
| 96 | 5.74 | Ni 65% | 0.36 | 0.93 | 2.11 | 1.14 |
| 97 | 5.75 | Ni 78% | 2.49 | 2.09 | 0.56 | 1.71 |
| 98 | 5.76 | Ni 78% | 2.49 | 1.98 | 0.57 | 1.68 |
| 99 | 5.83 | Ni 77% | 2.48 | 1.92 | 0.44 | 1.61 |
| 100 | 5.84 | Ni 77% | 2.44 | 1.69 | 0.34 | 1.49 |
| 101 | 5.90 | Ni 77% | 2.36 | 1.91 | 0.41 | 1.56 |
| 102 | 5.92 | Ni 77% | 2.35 | 1.47 | 0.26 | 1.36 |
| 103 | 5.96 | Ni 77% | 2.34 | 1.93 | 0.35 | 1.54 |
| 104 | 5.96 | Ni 77% | 2.34 | 1.93 | 0.35 | 1.54 |
| 105 | 6.29 | Ni 84% | 1.03 | 1.51 | 0.83 | 1.12 |
| 106 | 6.31 | Ni 84% | 1.08 | 1.52 | 0.84 | 1.14 |
| 107 | 6.33 | Ni 84% | 1.05 | 1.48 | 0.81 | 1.12 |
| 108 | 6.34 | Ni 82% | 1.12 | 1.53 | 0.81 | 1.15 |
| 109 | 6.47 | Ni 57% | 1.65 | 1.13 | 0.76 | 1.18 |
| 110 | 6.51 | Ni 56% | 1.69 | 1.33 | 0.80 | 1.27 |
| 111 | 6.56 | Ni 49% | 1.67 | 1.27 | 0.75 | 1.23 |
| 112 | 6.56 | Si 50% | 1.70 | 1.41 | 0.79 | 1.30 |
| 113 | 6.88 | Si 54% | 2.33 | 1.05 | 1.01 | 1.46 |
| 114 | 6.88 | Si 54% | 2.33 | 1.05 | 1.01 | 1.46 |
| 115 | 6.99 | Si 64% | 2.21 | 0.53 | 1.16 | 1.30 |
| 116 | 7.00 | Si 63% | 2.18 | 0.64 | 1.16 | 1.32 |
| 117 | 7.14 | Si 55% | 1.82 | 0.86 | 1.09 | 1.25 |
| 118 | 7.17 | Si 54% | 1.78 | 0.83 | 1.25 | 1.29 |
| 119 | 7.23 | Ni 53% | 1.38 | 1.02 | 1.09 | 1.16 |
| 120 | 7.26 | Ni 57% | 1.48 | 1.12 | 1.18 | 1.26 |
| 121 | 7.37 | Si 63% | 1.61 | 1.30 | 1.27 | 1.39 |
| 122 | 7.38 | Si 63% | 1.61 | 1.28 | 1.29 | 1.39 |
| 123 | 7.40 | Si 62% | 1.67 | 1.03 | 1.35 | 1.35 |
| 124 | 7.44 | Si 55% | 1.51 | 0.94 | 0.88 | 1.11 |
| 125 | 7.50 | Si 77% | 1.15 | 1.28 | 1.07 | 1.17 |
| 126 | 7.55 | Si 81% | 1.09 | 1.15 | 0.99 | 1.08 |
| 127 | 7.59 | Si 60% | 1.54 | 1.16 | 1.07 | 1.25 |
| 128 | 7.59 | Si 61% | 1.54 | 1.16 | 1.07 | 1.25 |
| 129 | 7.67 | Si 66% | 0.84 | 0.97 | 1.12 | 0.97 |
| 130 | 7.71 | Si 68% | 0.87 | 0.96 | 1.01 | 0.95 |
| 131 | 7.78 | Si 72% | 2.37 | −0.57 | 1.02 | 0.94 |
| 132 | 7.79 | Si 72% | 2.34 | −0.57 | 1.03 | 0.93 |
| 133 | 7.83 | Si 72% | 2.35 | −0.52 | 1.01 | 0.94 |
| 134 | 7.83 | Si 72% | 2.34 | −0.56 | 1.01 | 0.93 |
| 135 | 7.89 | Si 73% | 2.29 | −0.39 | 0.91 | 0.94 |
| 136 | 7.91 | Si 69% | 0.89 | 1.24 | 1.10 | 1.08 |
| 137 | 7.92 | Si 69% | 0.89 | 1.24 | 1.10 | 1.08 |
| 138 | 7.98 | Si 73% | 2.19 | −0.51 | 0.57 | 0.75 |
| 139 | 7.99 | Si 73% | 2.47 | −0.42 | 0.85 | 0.97 |
| 140 | 7.99 | Si 73% | 2.47 | −0.42 | 0.85 | 0.97 |
| 141 | 8.50 | Si 58% | 1.75 | 1.02 | 1.08 | 1.28 |
| 142 | 8.50 | Si 58% | 1.75 | 1.02 | 1.08 | 1.28 |
| 143 | 8.53 | Si 56% | 1.72 | 1.10 | 0.99 | 1.27 |
| 144 | 8.54 | Si 57% | 1.72 | 1.10 | 0.99 | 1.27 |
| 145 | 8.77 | Si 95% | 0.84 | 2.17 | 0.94 | 1.32 |
| 146 | 8.77 | Si 95% | 0.84 | 2.17 | 0.94 | 1.32 |
| 147 | 8.78 | Si 96% | 0.86 | 2.13 | 0.78 | 1.26 |
| 148 | 8.79 | Si 96% | 0.86 | 2.13 | 0.78 | 1.26 |
| 149 | 9.59 | Si 81% | 0.91 | 0.92 | 1.24 | 1.02 |
| 150 | 9.65 | Si 82% | 0.99 | 1.03 | 1.11 | 1.04 |
| 151 | 9.68 | Si 82% | 0.91 | 1.04 | 1.38 | 1.11 |
| 152 | 9.68 | Si 82% | 0.91 | 1.04 | 1.38 | 1.11 |
| 153 | 9.90 | Si 79% | 1.01 | 0.77 | 1.10 | 0.96 |
| 154 | 9.90 | Si 78% | 1.01 | 0.77 | 1.10 | 0.96 |
| 155 | 9.90 | Si 79% | 0.99 | 0.75 | 1.09 | 0.94 |
| 156 | 9.91 | Si 80% | 0.99 | 0.75 | 1.09 | 0.94 |
| 157 | 10.13 | Si 81% | 1.83 | 0.25 | 0.92 | 1.00 |
| 158 | 10.14 | Si 78% | 1.92 | 0.22 | 0.79 | 0.98 |
| 159 | 10.14 | Si 78% | 1.92 | 0.22 | 0.79 | 0.98 |
| 160 | 10.15 | Si 80% | 1.86 | 0.24 | 0.54 | 0.88 |
| 161 | 10.30 | Si 82% | 2.20 | 0.60 | 0.88 | 1.23 |
| 162 | 10.31 | Si 82% | 2.20 | 0.60 | 0.85 | 1.22 |
| 163 | 10.38 | Si 84% | 2.21 | 0.61 | 0.86 | 1.23 |
| 164 | 10.38 | Si 84% | 2.21 | 0.61 | 0.86 | 1.23 |
| 165 | 10.71 | Si 75% | 1.00 | 4.30 | 0.75 | 2.02 |
| 166 | 10.76 | Si 74% | 1.19 | 3.84 | 0.84 | 1.96 |
| 167 | 10.77 | Si 74% | 1.20 | 3.84 | 0.85 | 1.96 |
| 168 | 10.84 | Si 75% | 0.96 | 3.83 | 0.51 | 1.77 |
| 169 | 10.92 | Si 78% | 0.79 | 3.76 | 0.61 | 1.72 |
| 170 | 10.92 | Si 78% | 0.79 | 3.76 | 0.61 | 1.72 |
| 171 | 11.01 | Si 80% | 0.72 | 3.67 | 0.61 | 1.67 |
| 172 | 11.01 | Si 80% | 0.72 | 3.67 | 0.61 | 1.67 |
| 173 | 11.15 | Si 82% | 0.66 | 3.85 | 0.43 | 1.64 |
| 174 | 11.17 | Si 81% | 0.79 | 3.88 | 0.38 | 1.68 |
| 175 | 11.19 | Si 81% | 0.70 | 3.81 | 0.47 | 1.66 |
| 176 | 11.19 | Si 81% | 0.70 | 3.81 | 0.47 | 1.66 |
| 177 | 11.21 | Si 86% | 0.87 | 3.82 | 0.45 | 1.71 |
| 178 | 11.22 | Si 87% | 0.88 | 3.80 | 0.43 | 1.70 |
| 179 | 11.34 | Si 80% | 0.94 | 3.69 | 0.47 | 1.70 |
| 180 | 11.34 | Si 80% | 0.94 | 3.69 | 0.47 | 1.70 |
| 181 | 11.64 | Si 97% | 3.26 | 1.13 | 0.52 | 1.64 |
| 182 | 11.64 | Si 97% | 3.26 | 1.13 | 0.52 | 1.64 |
| 183 | 11.67 | Si 97% | 3.24 | 1.14 | 0.51 | 1.63 |
| 184 | 11.68 | Si 97% | 3.24 | 1.19 | 0.50 | 1.64 |
| 185 | 11.82 | Ni 93% | 0.76 | 3.57 | 0.36 | 1.56 |
| 186 | 11.82 | Ni 92% | 0.76 | 3.57 | 0.36 | 1.56 |
| 187 | 11.83 | Ni 90% | 0.77 | 3.55 | 0.38 | 1.57 |
| 188 | 11.83 | Ni 90% | 0.77 | 3.55 | 0.38 | 1.57 |
| 189 | 11.97 | Si 76% | 3.36 | 1.49 | 0.61 | 1.82 |
| 190 | 11.97 | Si 76% | 3.36 | 1.49 | 0.61 | 1.82 |
| 191 | 12.00 | Si 76% | 3.34 | 1.47 | 0.58 | 1.80 |
| 192 | 12.01 | Si 76% | 3.34 | 1.59 | 0.59 | 1.84 |

Over the whole mesh, with the branches numbered by frequency at each wave vector:

| Branch | Range (THz) | Mean γ | Its standard deviation | Heat capacity at 300 K (k) | Mostly |
| --- | --- | --- | --- | --- | --- |
| 1 | 0.50i to 0.56 | −5.31 | 7.81 | 0.910 | In 98% |
| 2 | 0.13i to 0.69 | −0.84 | 4.34 | 0.982 | In 98% |
| 3 | 0.38 to 0.74 | 0.81 | 2.42 | 0.999 | In 98% |
| 4 | 0.39 to 0.92 | 4.54 | 1.14 | 0.999 | In 96% |
| 5 | 0.49 to 1.11 | 3.44 | 0.82 | 0.998 | In 97% |
| 6 | 0.55 to 1.26 | 3.17 | 0.47 | 0.997 | In 93% |
| 7 | 0.60 to 1.35 | 3.20 | 0.68 | 0.997 | In 93% |
| 8 | 0.64 to 1.40 | 2.71 | 1.05 | 0.997 | In 87% |
| 9 | 0.71 to 1.52 | 3.47 | 1.21 | 0.996 | In 87% |
| 10 | 0.74 to 1.58 | 3.38 | 1.07 | 0.996 | In 86% |
| 11 | 0.80 to 1.70 | 2.24 | 0.78 | 0.995 | In 78% |
| 12 | 0.88 to 1.77 | 2.27 | 0.89 | 0.995 | In 79% |
| 13 | 0.93 to 1.86 | 2.52 | 0.73 | 0.994 | In 76% |
| 14 | 0.98 to 1.99 | 2.31 | 0.52 | 0.993 | In 67% |
| 15 | 1.06 to 2.04 | 2.50 | 0.50 | 0.993 | In 77% |
| 16 | 1.08 to 2.10 | 2.07 | 0.33 | 0.993 | In 67% |
| 17 | 1.19 to 2.10 | 2.24 | 0.44 | 0.992 | In 75% |
| 18 | 1.23 to 2.17 | 2.28 | 0.38 | 0.992 | In 73% |
| 19 | 1.30 to 2.20 | 2.32 | 0.36 | 0.992 | In 72% |
| 20 | 1.39 to 2.27 | 2.16 | 0.32 | 0.991 | In 69% |
| 21 | 1.43 to 2.32 | 2.09 | 0.34 | 0.991 | In 65% |
| 22 | 1.53 to 2.37 | 2.11 | 0.42 | 0.991 | In 70% |
| 23 | 1.58 to 2.38 | 2.21 | 0.38 | 0.990 | In 68% |
| 24 | 1.63 to 2.40 | 2.32 | 0.34 | 0.990 | In 69% |
| 25 | 1.77 to 2.45 | 2.64 | 0.38 | 0.989 | In 60% |
| 26 | 1.81 to 2.52 | 2.46 | 0.37 | 0.988 | In 54% |
| 27 | 1.88 to 2.53 | 2.52 | 0.29 | 0.988 | In 62% |
| 28 | 1.91 to 2.58 | 2.50 | 0.35 | 0.987 | In 54% |
| 29 | 1.94 to 2.66 | 2.37 | 0.32 | 0.987 | Ni 44% |
| 30 | 1.99 to 2.79 | 2.48 | 0.32 | 0.986 | In 49% |
| 31 | 2.05 to 2.84 | 2.38 | 0.28 | 0.985 | In 56% |
| 32 | 2.12 to 2.96 | 2.60 | 0.42 | 0.985 | In 62% |
| 33 | 2.20 to 3.03 | 2.48 | 0.34 | 0.984 | In 60% |
| 34 | 2.27 to 3.05 | 2.36 | 0.33 | 0.984 | In 61% |
| 35 | 2.31 to 3.12 | 2.48 | 0.31 | 0.983 | In 64% |
| 36 | 2.36 to 3.19 | 2.40 | 0.27 | 0.983 | In 62% |
| 37 | 2.43 to 3.26 | 2.27 | 0.34 | 0.982 | In 57% |
| 38 | 2.47 to 3.32 | 2.27 | 0.33 | 0.981 | In 54% |
| 39 | 2.50 to 3.36 | 2.26 | 0.39 | 0.981 | In 52% |
| 40 | 2.52 to 3.38 | 2.24 | 0.32 | 0.980 | In 52% |
| 41 | 2.57 to 3.40 | 2.30 | 0.47 | 0.980 | In 52% |
| 42 | 2.62 to 3.48 | 2.22 | 0.43 | 0.979 | In 53% |
| 43 | 2.66 to 3.49 | 2.10 | 0.39 | 0.979 | In 48% |
| 44 | 2.69 to 3.59 | 2.27 | 0.26 | 0.978 | In 50% |
| 45 | 2.76 to 3.65 | 2.27 | 0.29 | 0.978 | In 45% |
| 46 | 2.77 to 3.68 | 2.20 | 0.34 | 0.977 | In 45% |
| 47 | 2.80 to 3.70 | 2.25 | 0.32 | 0.977 | In 46% |
| 48 | 2.83 to 3.71 | 2.23 | 0.30 | 0.976 | In 45% |
| 49 | 2.96 to 3.72 | 2.26 | 0.34 | 0.976 | In 48% |
| 50 | 3.00 to 3.75 | 2.19 | 0.35 | 0.975 | In 45% |
| 51 | 3.01 to 3.77 | 2.30 | 0.33 | 0.975 | In 48% |
| 52 | 3.03 to 3.79 | 2.16 | 0.30 | 0.974 | In 48% |
| 53 | 3.14 to 3.80 | 2.11 | 0.30 | 0.974 | In 48% |
| 54 | 3.17 to 3.82 | 2.17 | 0.40 | 0.973 | In 46% |
| 55 | 3.27 to 3.82 | 2.16 | 0.34 | 0.973 | Ni 46% |
| 56 | 3.32 to 3.89 | 2.03 | 0.37 | 0.972 | Ni 50% |
| 57 | 3.36 to 3.90 | 2.20 | 0.43 | 0.972 | Ni 48% |
| 58 | 3.40 to 3.91 | 2.20 | 0.35 | 0.971 | Ni 49% |
| 59 | 3.42 to 3.93 | 2.29 | 0.37 | 0.970 | Ni 46% |
| 60 | 3.44 to 3.96 | 2.23 | 0.33 | 0.970 | Ni 47% |
| 61 | 3.45 to 3.99 | 2.16 | 0.26 | 0.969 | Ni 46% |
| 62 | 3.53 to 4.24 | 2.12 | 0.29 | 0.969 | Ni 49% |
| 63 | 3.61 to 4.28 | 2.05 | 0.32 | 0.968 | Ni 52% |
| 64 | 3.63 to 4.28 | 2.02 | 0.34 | 0.968 | Ni 55% |
| 65 | 3.64 to 4.29 | 1.98 | 0.35 | 0.967 | Ni 56% |
| 66 | 3.65 to 4.30 | 2.04 | 0.37 | 0.966 | Ni 57% |
| 67 | 3.71 to 4.32 | 2.12 | 0.38 | 0.966 | Ni 55% |
| 68 | 3.76 to 4.50 | 2.08 | 0.44 | 0.965 | Ni 62% |
| 69 | 3.82 to 4.50 | 2.14 | 0.47 | 0.965 | Ni 60% |
| 70 | 3.84 to 4.54 | 2.07 | 0.47 | 0.964 | Ni 58% |
| 71 | 3.86 to 4.56 | 2.06 | 0.43 | 0.963 | Ni 57% |
| 72 | 3.88 to 4.58 | 2.04 | 0.38 | 0.962 | Ni 59% |
| 73 | 3.93 to 4.59 | 2.06 | 0.43 | 0.962 | Ni 56% |
| 74 | 3.95 to 4.64 | 2.00 | 0.39 | 0.961 | Ni 49% |
| 75 | 3.99 to 4.67 | 1.94 | 0.36 | 0.960 | Ni 49% |
| 76 | 4.01 to 4.74 | 2.02 | 0.45 | 0.959 | Ni 53% |
| 77 | 4.07 to 4.85 | 1.86 | 0.42 | 0.958 | Ni 55% |
| 78 | 4.10 to 4.86 | 1.96 | 0.44 | 0.957 | Ni 52% |
| 79 | 4.14 to 4.92 | 1.93 | 0.47 | 0.957 | Ni 51% |
| 80 | 4.19 to 4.93 | 2.10 | 0.59 | 0.956 | Ni 52% |
| 81 | 4.22 to 4.98 | 1.63 | 0.34 | 0.955 | Ni 67% |
| 82 | 4.38 to 4.99 | 1.73 | 0.43 | 0.954 | Ni 63% |
| 83 | 4.43 to 5.02 | 1.56 | 0.26 | 0.953 | Ni 68% |
| 84 | 4.46 to 5.02 | 1.80 | 0.44 | 0.952 | Ni 60% |
| 85 | 4.49 to 5.23 | 1.55 | 0.26 | 0.950 | Ni 66% |
| 86 | 4.55 to 5.23 | 1.62 | 0.30 | 0.949 | Ni 63% |
| 87 | 4.59 to 5.33 | 1.56 | 0.28 | 0.948 | Ni 63% |
| 88 | 4.64 to 5.33 | 1.75 | 0.44 | 0.948 | Ni 60% |
| 89 | 4.71 to 5.60 | 1.37 | 0.27 | 0.944 | Ni 69% |
| 90 | 4.77 to 5.61 | 1.41 | 0.27 | 0.943 | Ni 69% |
| 91 | 4.80 to 5.64 | 1.41 | 0.24 | 0.942 | Ni 66% |
| 92 | 4.86 to 5.64 | 1.53 | 0.43 | 0.942 | Ni 63% |
| 93 | 5.33 to 5.90 | 1.34 | 0.18 | 0.936 | Ni 60% |
| 94 | 5.33 to 5.90 | 1.38 | 0.16 | 0.935 | Ni 60% |
| 95 | 5.37 to 5.96 | 1.36 | 0.16 | 0.934 | Ni 61% |
| 96 | 5.37 to 5.96 | 1.37 | 0.16 | 0.934 | Ni 61% |
| 97 | 5.46 to 6.16 | 1.33 | 0.17 | 0.930 | Ni 71% |
| 98 | 5.47 to 6.17 | 1.35 | 0.20 | 0.930 | Ni 71% |
| 99 | 5.54 to 6.21 | 1.33 | 0.17 | 0.929 | Ni 71% |
| 100 | 5.55 to 6.22 | 1.33 | 0.16 | 0.929 | Ni 71% |
| 101 | 5.74 to 6.51 | 1.41 | 0.13 | 0.924 | Ni 57% |
| 102 | 5.74 to 6.52 | 1.41 | 0.12 | 0.924 | Ni 57% |
| 103 | 5.87 to 6.65 | 1.37 | 0.13 | 0.922 | Ni 58% |
| 104 | 5.88 to 6.67 | 1.38 | 0.12 | 0.922 | Ni 58% |
| 105 | 6.11 to 6.74 | 1.37 | 0.15 | 0.919 | Ni 64% |
| 106 | 6.12 to 6.75 | 1.38 | 0.13 | 0.919 | Ni 64% |
| 107 | 6.16 to 6.82 | 1.39 | 0.16 | 0.917 | Ni 62% |
| 108 | 6.17 to 6.85 | 1.37 | 0.14 | 0.917 | Ni 63% |
| 109 | 6.41 to 6.96 | 1.40 | 0.15 | 0.912 | Ni 51% |
| 110 | 6.42 to 6.97 | 1.43 | 0.15 | 0.911 | Ni 51% |
| 111 | 6.46 to 6.98 | 1.44 | 0.13 | 0.910 | Ni 49% |
| 112 | 6.47 to 6.98 | 1.45 | 0.12 | 0.910 | Ni 49% |
| 113 | 6.67 to 7.41 | 1.38 | 0.09 | 0.905 | Ni 58% |
| 114 | 6.68 to 7.41 | 1.43 | 0.08 | 0.905 | Ni 58% |
| 115 | 6.70 to 7.49 | 1.38 | 0.09 | 0.903 | Ni 53% |
| 116 | 6.71 to 7.50 | 1.40 | 0.10 | 0.903 | Ni 54% |
| 117 | 6.85 to 7.56 | 1.37 | 0.11 | 0.900 | Ni 50% |
| 118 | 6.86 to 7.56 | 1.40 | 0.09 | 0.900 | Ni 52% |
| 119 | 6.91 to 7.59 | 1.36 | 0.09 | 0.898 | Ni 51% |
| 120 | 6.93 to 7.59 | 1.38 | 0.09 | 0.897 | Ni 50% |
| 121 | 7.12 to 7.64 | 1.44 | 0.14 | 0.895 | Si 55% |
| 122 | 7.15 to 7.64 | 1.44 | 0.14 | 0.894 | Si 54% |
| 123 | 7.18 to 7.65 | 1.48 | 0.15 | 0.893 | Si 53% |
| 124 | 7.20 to 7.66 | 1.45 | 0.17 | 0.892 | Si 53% |
| 125 | 7.25 to 7.80 | 1.46 | 0.16 | 0.889 | Si 58% |
| 126 | 7.25 to 7.82 | 1.48 | 0.18 | 0.888 | Si 57% |
| 127 | 7.35 to 7.82 | 1.40 | 0.19 | 0.887 | Si 61% |
| 128 | 7.38 to 7.83 | 1.34 | 0.22 | 0.886 | Si 61% |
| 129 | 7.44 to 7.96 | 1.20 | 0.22 | 0.883 | Si 59% |
| 130 | 7.46 to 7.99 | 1.19 | 0.19 | 0.882 | Si 60% |
| 131 | 7.56 to 8.07 | 1.21 | 0.15 | 0.880 | Si 60% |
| 132 | 7.57 to 8.08 | 1.19 | 0.14 | 0.879 | Si 60% |
| 133 | 7.62 to 8.30 | 1.15 | 0.11 | 0.872 | Si 58% |
| 134 | 7.63 to 8.33 | 1.14 | 0.13 | 0.871 | Si 55% |
| 135 | 7.65 to 8.35 | 1.15 | 0.11 | 0.871 | Si 54% |
| 136 | 7.65 to 8.37 | 1.15 | 0.11 | 0.870 | Si 54% |
| 137 | 7.93 to 8.48 | 1.18 | 0.11 | 0.867 | Si 65% |
| 138 | 7.98 to 8.49 | 1.08 | 0.14 | 0.865 | Si 69% |
| 139 | 8.00 to 8.52 | 1.17 | 0.09 | 0.865 | Si 67% |
| 140 | 8.00 to 8.52 | 1.15 | 0.09 | 0.865 | Si 67% |
| 141 | 8.33 to 8.80 | 1.21 | 0.14 | 0.858 | Si 63% |
| 142 | 8.33 to 8.80 | 1.20 | 0.15 | 0.857 | Si 63% |
| 143 | 8.38 to 8.81 | 1.20 | 0.14 | 0.857 | Si 63% |
| 144 | 8.39 to 8.81 | 1.20 | 0.15 | 0.856 | Si 63% |
| 145 | 8.78 to 9.18 | 1.32 | 0.06 | 0.845 | Si 82% |
| 146 | 8.78 to 9.18 | 1.33 | 0.06 | 0.844 | Si 82% |
| 147 | 8.79 to 9.19 | 1.32 | 0.05 | 0.844 | Si 82% |
| 148 | 8.80 to 9.20 | 1.28 | 0.07 | 0.844 | Si 81% |
| 149 | 9.02 to 9.58 | 1.14 | 0.09 | 0.832 | Si 78% |
| 150 | 9.02 to 9.65 | 1.15 | 0.08 | 0.831 | Si 79% |
| 151 | 9.04 to 9.67 | 1.18 | 0.08 | 0.830 | Si 78% |
| 152 | 9.06 to 9.68 | 1.13 | 0.09 | 0.830 | Si 78% |
| 153 | 9.36 to 9.88 | 1.13 | 0.13 | 0.824 | Si 75% |
| 154 | 9.39 to 9.89 | 1.13 | 0.12 | 0.824 | Si 75% |
| 155 | 9.40 to 9.89 | 1.14 | 0.14 | 0.823 | Si 74% |
| 156 | 9.42 to 9.90 | 1.11 | 0.12 | 0.822 | Si 75% |
| 157 | 9.53 to 10.13 | 1.17 | 0.12 | 0.815 | Si 77% |
| 158 | 9.54 to 10.15 | 1.18 | 0.13 | 0.814 | Si 75% |
| 159 | 9.63 to 10.15 | 1.17 | 0.12 | 0.813 | Si 77% |
| 160 | 9.63 to 10.16 | 1.09 | 0.15 | 0.813 | Si 78% |
| 161 | 9.81 to 10.33 | 1.27 | 0.09 | 0.809 | Si 79% |
| 162 | 9.83 to 10.33 | 1.25 | 0.10 | 0.809 | Si 80% |
| 163 | 9.83 to 10.38 | 1.27 | 0.10 | 0.808 | Si 79% |
| 164 | 9.84 to 10.38 | 1.26 | 0.11 | 0.807 | Si 80% |
| 165 | 9.91 to 10.77 | 1.48 | 0.26 | 0.800 | Si 69% |
| 166 | 9.91 to 10.81 | 1.47 | 0.23 | 0.799 | Si 69% |
| 167 | 9.94 to 10.82 | 1.47 | 0.24 | 0.798 | Si 69% |
| 168 | 9.94 to 10.88 | 1.43 | 0.17 | 0.798 | Si 69% |
| 169 | 10.63 to 11.04 | 1.81 | 0.09 | 0.782 | Si 81% |
| 170 | 10.72 to 11.09 | 1.79 | 0.07 | 0.780 | Si 82% |
| 171 | 10.75 to 11.09 | 1.78 | 0.08 | 0.780 | Si 82% |
| 172 | 10.80 to 11.14 | 1.65 | 0.04 | 0.778 | Si 83% |
| 173 | 11.00 to 11.34 | 1.56 | 0.07 | 0.773 | Si 84% |
| 174 | 11.01 to 11.36 | 1.55 | 0.09 | 0.772 | Si 84% |
| 175 | 11.04 to 11.37 | 1.54 | 0.08 | 0.772 | Si 84% |
| 176 | 11.04 to 11.37 | 1.54 | 0.07 | 0.771 | Si 84% |
| 177 | 11.06 to 11.38 | 1.56 | 0.07 | 0.769 | Si 85% |
| 178 | 11.07 to 11.38 | 1.56 | 0.07 | 0.769 | Si 86% |
| 179 | 11.09 to 11.40 | 1.55 | 0.07 | 0.768 | Si 84% |
| 180 | 11.09 to 11.40 | 1.55 | 0.07 | 0.768 | Si 84% |
| 181 | 11.19 to 11.57 | 1.57 | 0.04 | 0.765 | Si 83% |
| 182 | 11.19 to 11.57 | 1.57 | 0.04 | 0.765 | Si 84% |
| 183 | 11.26 to 11.59 | 1.57 | 0.06 | 0.764 | Si 84% |
| 184 | 11.27 to 11.59 | 1.56 | 0.05 | 0.764 | Si 84% |
| 185 | 11.68 to 12.46 | 1.69 | 0.05 | 0.737 | Si 85% |
| 186 | 11.68 to 12.47 | 1.69 | 0.05 | 0.737 | Si 85% |
| 187 | 11.71 to 12.49 | 1.68 | 0.05 | 0.736 | Si 85% |
| 188 | 11.72 to 12.49 | 1.71 | 0.05 | 0.736 | Si 85% |
| 189 | 11.89 to 13.18 | 1.71 | 0.04 | 0.727 | Si 67% |
| 190 | 11.89 to 13.18 | 1.71 | 0.04 | 0.727 | Si 67% |
| 191 | 11.92 to 13.20 | 1.69 | 0.04 | 0.726 | Si 67% |
| 192 | 11.93 to 13.21 | 1.72 | 0.04 | 0.725 | Si 67% |

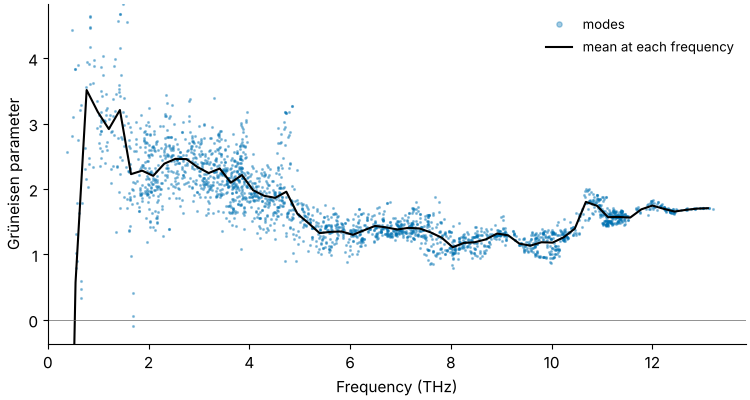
The volume Grüneisen parameters of 2,500 modes of S3 picked at random from the mesh, of which 35 lie outside the plot. A positive one softens as the crystal swells. Modes with a negative one hold 0.8% of the heat capacity at 300 K.

#### Expansion to first order

Warming at a fixed cell builds up a thermal pressure, positive in compression, whose slope with temperature is Σ c·γᵢ/V over the modes, where c is a mode's heat capacity. Letting the cell yield turns that into α = S·Σ c·γ/V. At 300 K, Cv = 2.7221 k per atom and V = 15.200 Å³ per atom, so Cv/V = 2.4726 MPa/K.

| Direction | γ, weighted by heat capacity | Thermal pressure's slope (MPa/K) | α (10⁻⁶/K) |
| --- | --- | --- | --- |
| xx | 1.823 | 4.506 | 11.31 |
| yy | 1.922 | 4.753 | 11.01 |
| zz | 1.498 | 3.704 | 22.75 |
| yz | −0.108 | −0.266 | −17.94 |
| xz | −0.001 | −0.001 | 0.02 |
| xy | 0.007 | 0.017 | 0.30 |

The first three add up to a volume coefficient of 45.1×10⁻⁶/K, and the shears are engineering strains. The tensor's principal values are 6.2, 11.3, 27.6×10⁻⁶/K. Zero-point motion alone swells the static cell by 0.60% in volume. The heat capacity at constant pressure adds T·V·α·C·α, which is 0.0635 k per atom at 300 K.

| T (K) | γ = αBV/Cv | α along a (10⁻⁶/K) | along b | along c | α volume | Volume over the static one (%) | Cp (J/(K mol of atoms)) |
| --- | --- | --- | --- | --- | --- | --- | --- |
| 30 | 2.080 | 1.04 | 1.59 | 4.75 | 7.58 | 0.610 | 3.033 |
| 40 | 2.153 | 1.74 | 2.27 | 7.96 | 12.29 | 0.620 | 4.755 |
| 50 | 2.127 | 2.50 | 3.00 | 10.63 | 16.52 | 0.634 | 6.472 |
| 75 | 1.991 | 4.39 | 4.72 | 15.17 | 24.79 | 0.687 | 10.397 |
| 100 | 1.879 | 6.08 | 6.21 | 17.76 | 30.60 | 0.756 | 13.633 |
| 125 | 1.804 | 7.46 | 7.43 | 19.31 | 34.77 | 0.838 | 16.161 |
| 150 | 1.756 | 8.52 | 8.40 | 20.27 | 37.77 | 0.929 | 18.083 |
| 200 | 1.701 | 9.95 | 9.73 | 21.33 | 41.59 | 1.128 | 20.645 |
| 250 | 1.672 | 10.79 | 10.53 | 21.85 | 43.75 | 1.342 | 22.178 |
| 300 | 1.657 | 11.31 | 11.03 | 22.14 | 45.06 | 1.565 | 23.161 |
| 350 | 1.647 | 11.65 | 11.36 | 22.31 | 45.91 | 1.792 | 23.835 |
| 400 | 1.640 | 11.88 | 11.58 | 22.43 | 46.48 | 2.023 | 24.328 |
| 450 | 1.636 | 12.04 | 11.74 | 22.51 | 46.88 | 2.257 | 24.708 |
| 500 | 1.632 | 12.16 | 11.86 | 22.57 | 47.18 | 2.492 | 25.013 |
| 600 | 1.628 | 12.33 | 12.01 | 22.64 | 47.57 | 2.966 | 25.490 |
| 700 | 1.626 | 12.42 | 12.11 | 22.68 | 47.81 | 3.443 | 25.864 |
| 800 | 1.624 | 12.49 | 12.17 | 22.71 | 47.96 | 3.922 | 26.180 |
| 900 | 1.623 | 12.53 | 12.22 | 22.73 | 48.07 | 4.402 | 26.463 |
| 1000 | 1.622 | 12.57 | 12.25 | 22.75 | 48.15 | 4.883 | 26.724 |

Under 30 K the mesh is too coarse for the few modes that count.

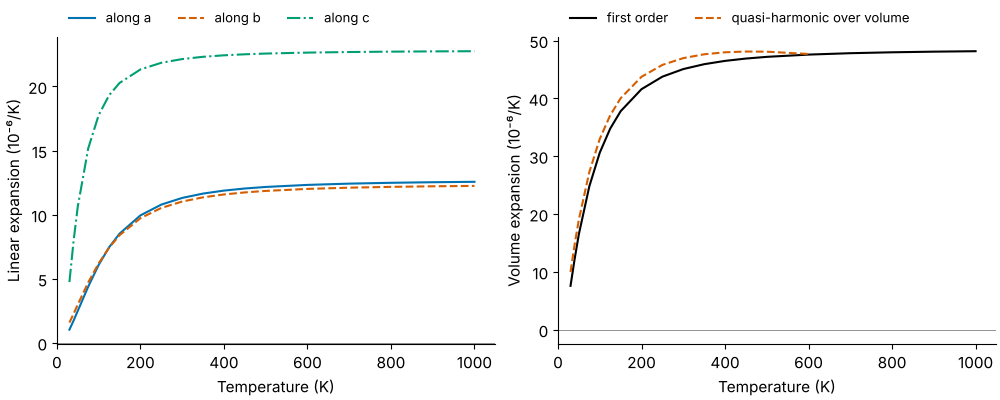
The coefficients of thermal expansion of S3, along the conventional cell's axes to first order (left) and of its volume (right). The quasi-harmonic curve ends where its least free energy leaves the volumes in the fit, or at 1,000 K.

#### The quasi-harmonic approximation over volume

At each of these volumes the cell's shape and the atoms were relaxed in the static potential, and the phonons were calculated again. Energies are in meV per atom, the static one being measured from the static minimum.

| Change (%) | Volume (Å³/atom) | Static energy | Static pressure (GPa) | Lowest mode (THz) | Mean (THz) | Phonons' free energy at 0 K | 300 K | 600 K | 900 K | In the fit |
| --- | --- | --- | --- | --- | --- | --- | --- | --- | --- | --- |
| −3.5 | 14.668 | 6.01 | 3.845 | 0.70i | 6.430 | 39.89 | −7.06 | −127.69 | −287.36 | no |
| −2.0 | 14.896 | 1.86 | 2.034 | 0.61i | 6.283 | 38.98 | −9.84 | −133.25 | −295.87 | yes |
| −1.0 | 15.048 | 0.45 | 0.963 | 0.56i | 6.191 | 38.41 | −11.28 | −135.98 | −299.93 | yes |
| 0.0 | 15.200 | 0.00 | 0.000 | 0.50i | 6.104 | 37.87 | −12.70 | −138.69 | −303.96 | yes |
| 1.0 | 15.352 | 0.41 | −0.852 | 0.44i | 6.023 | 37.36 | −14.09 | −141.34 | −307.91 | yes |
| 2.0 | 15.504 | 1.58 | −1.575 | 0.34i | 5.951 | 36.92 | −15.48 | −144.01 | −311.89 | yes |
| 3.5 | 15.732 | 4.43 | −2.280 | 0.18i | 5.880 | 36.48 | −16.94 | −146.86 | −316.15 | yes |
| 5.0 | 15.960 | 8.14 | −2.905 | 0.10 | 5.814 | 36.07 | −18.37 | −149.65 | −320.33 | no |
| 7.0 | 16.264 | 14.70 | −3.953 | 0.26i | 5.697 | 35.34 | −20.51 | −153.70 | −326.32 | no |
| 9.5 | 16.644 | 18.23 | −0.165 | 0.05i | 6.071 | 37.66 | −14.16 | −141.65 | −308.45 | no |

Modes that are imaginary or under 0.1 THz are left out of the sums, and take their entropy with them. So the fit uses the longest run of volumes round the static one in which a real lowest mode keeps a third of its frequency, the share that is left out changes by under 0.05%, the cell relaxed, and the results lie on smooth curves.

The static energy is fitted by a third-order Birch–Murnaghan curve, which gives the calculated pressures within 0.15 GPa, and the phonons' free energy by a parabola, which misses it at 300 K by at most 0.137 meV per atom. Their sum F is least at the equilibrium volume. There B = V·∂²F/∂V², α = (∂s/∂V)/B with s the entropy, and Cp = Cv + T·V·B·α².

| T (K) | Volume (Å³/atom) | B (GPa) | α volume (10⁻⁶/K) | The same to first order | Cp (J/(K mol of atoms)) |
| --- | --- | --- | --- | --- | --- |
| 0 | 15.2858 | 90.1 | 0.0 | 0.0 | 0.000 |
| 50 | 15.2919 | 89.4 | 19.1 | 16.5 | 6.580 |
| 75 | 15.3009 | 88.7 | 27.3 | 24.8 | 10.519 |
| 100 | 15.3126 | 87.9 | 33.0 | 30.6 | 13.762 |
| 125 | 15.3260 | 87.1 | 37.1 | 34.8 | 16.290 |
| 150 | 15.3408 | 86.4 | 40.0 | 37.8 | 18.206 |
| 200 | 15.3730 | 84.9 | 43.7 | 41.6 | 20.750 |
| 250 | 15.4077 | 83.5 | 45.8 | 43.8 | 22.259 |
| 300 | 15.4434 | 82.2 | 47.0 | 45.1 | 23.215 |
| 350 | 15.4800 | 80.9 | 47.6 | 45.9 | 23.862 |
| 400 | 15.5170 | 79.7 | 48.0 | 46.5 | 24.323 |
| 450 | 15.5544 | 78.6 | 48.1 | 46.9 | 24.669 |
| 500 | 15.5918 | 77.6 | 48.1 | 47.2 | 24.936 |
| 600 | 15.6666 | 75.7 | 47.7 | 47.6 | 25.324 |

By 700 K the least free energy has left the volumes in the fit, and no value is given.

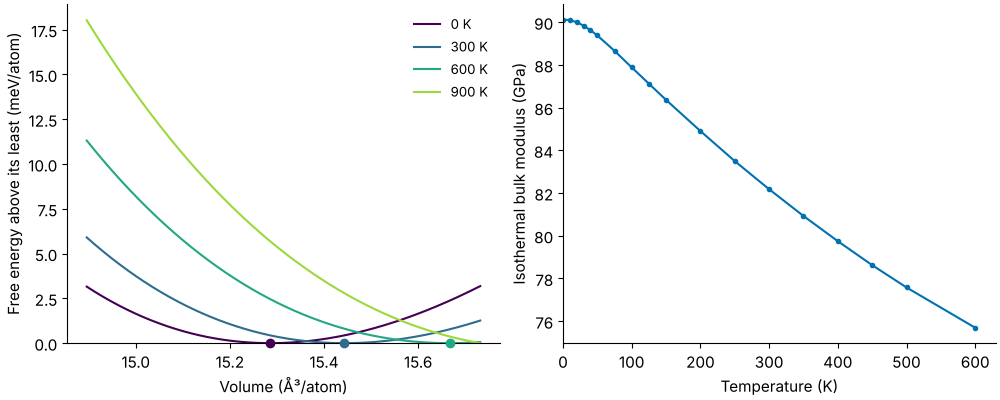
The fitted quasi-harmonic free energy of S3 against volume, each curve measured from its own lowest value, with a dot on each minimum that lies inside the range (left). The bulk modulus is the curvature at the minimum (right).

#### Error bars

The first-order calculation was repeated with a supercell of 1792 atoms, a mesh of 12×10×2 and strains of ±1.0%. Its lowest mode is 0.48i THz. At 300 K the two runs give the following.

| Run | α along a (10⁻⁶/K) | along b | along c | α volume | γ = αBV/Cv | Static B (GPa) | Cp (J/(K mol of atoms)) | Entropy (J/(K mol of atoms)) |
| --- | --- | --- | --- | --- | --- | --- | --- | --- |
| Main | 11.31 | 11.03 | 22.14 | 45.06 | 1.66 | 90.89 | 23.16 | 31.48 |
| Repeated | 11.24 | 10.68 | 23.43 | 46.01 | 1.69 | 90.85 | 23.18 | 31.47 |

The fit over volume was repeated without an outer volume.

| Fit | B (GPa) | α volume (10⁻⁶/K) |
| --- | --- | --- |
| All volumes | 82.18 | 46.95 |
| Without the largest | 74.34 | 58.29 |

The potential was tested against r²SCAN+rVV10 in a cell of 64 atoms of S3, at rest and with every atom moved at random by about 0.06 Å along each axis, one way and then the opposite way. The part of the forces that changes sign is harmonic, and the part that keeps its sign is anharmonic.

| Part | DFT's rms force (eV/Å) | The potential's over DFT's, by least squares | Rms miss |
| --- | --- | --- | --- |
| Harmonic | 0.6217 | 1.00 | 2% |
| Anharmonic | 0.1280 | 0.98 | 8% |

Scaling each set of constants to match DFT gives a further row. The expansion goes as the cubic constants over the square of the harmonic ones, γ as their plain ratio, B as the harmonic ones, and the entropy as −1.5R times their logarithm.

| Value | Source | Arithmetic | Change |
| --- | --- | --- | --- |
| Volume expansion, first order (10⁻⁶/K) | supercell, mesh and strain | 46.01 − 45.06 | 0.95 |
| Volume expansion, first order (10⁻⁶/K) | the two theories | 46.95 − 45.06 | 1.89 |
| Volume expansion, first order (10⁻⁶/K) | the overall force ratio to DFT | 45.06 × (1.00²/0.98 − 1) | 0.92 |
| Volume expansion, quasi-harmonic over volume (10⁻⁶/K) | the two theories | 45.06 − 46.95 | −1.89 |
| Volume expansion, quasi-harmonic over volume (10⁻⁶/K) | the fit's range | 58.29 − 46.95 | 11.34 |
| Volume expansion, quasi-harmonic over volume (10⁻⁶/K) | the overall force ratio to DFT | 46.95 × (1.00²/0.98 − 1) | 0.96 |
| Grüneisen parameter, αBV/Cv | supercell, mesh and strain | 1.69 − 1.66 | 0.03 |
| Grüneisen parameter, αBV/Cv | the two theories | 1.89 × 0.0368, which is BV/Cv in 10⁶ K | 0.07 |
| Grüneisen parameter, αBV/Cv | the overall force ratio to DFT | 1.66 × (1.00/0.98 − 1) | 0.03 |
| Cp (J/(K mol of atoms)) | supercell, mesh and strain | 23.18 − 23.16 | 0.02 |
| Cp (J/(K mol of atoms)) | the expansion's bar | 2 × 2.31/45.06 × 0.53, which is Cp − Cv | 0.05 |
| Vibrational entropy (J/(K mol of atoms)) | supercell, mesh and strain | 31.47 − 31.48 | −0.01 |
| Vibrational entropy (J/(K mol of atoms)) | the overall force ratio to DFT | 1.5R × ln 1.00 | 0.00 |
| Static bulk modulus (GPa) | supercell, mesh and strain | 90.85 − 90.89 | −0.04 |
| Static bulk modulus (GPa) | the overall force ratio to DFT | 90.89 × (1/1.00 − 1) | 0.00 |
| Bulk modulus, quasi-harmonic over volume (GPa) | the fit's range | 74.34 − 82.18 | −7.84 |
| Bulk modulus, quasi-harmonic over volume (GPa) | the overall force ratio to DFT | 82.18 × (1/1.00 − 1) | 0.00 |

A value's bar is the root of the sum of the squares of its changes, and at least one in the last place that is printed.

### The polymorph's values

| At 300 K | Value | Error bar | The bar covers |
| --- | --- | --- | --- |
| Volume expansion, first order (10⁻⁶/K) | 45.1 | ±2.3 | supercell, mesh and strain; the two theories; the overall force ratio to DFT |
| Volume expansion, quasi-harmonic over volume (10⁻⁶/K) | 47.0 | ±11.5 | the two theories; the fit's range; the overall force ratio to DFT |
| Grüneisen parameter, αBV/Cv | 1.66 | ±0.08 | supercell, mesh and strain; the two theories; the overall force ratio to DFT |
| Cp (J/(K mol of atoms)) | 23.16 | ±0.05 | supercell, mesh and strain; the expansion's bar |
| Vibrational entropy (J/(K mol of atoms)) | 31.48 | ±0.01 | supercell, mesh and strain; the overall force ratio to DFT |
| Static bulk modulus (GPa) | 90.9 | ±0.1 | supercell, mesh and strain; the overall force ratio to DFT |
| Bulk modulus, quasi-harmonic over volume (GPa) | 82.2 | ±7.8 | the fit's range; the overall force ratio to DFT |
| Cp (J/(g K)) | 0.378 | ±0.001 | supercell, mesh and strain; the expansion's bar |
| Debye temperature of the hot limit, from the mean square frequency (K) | 430 | not calculated | nothing |

The linear expansion of S3 at 300 K, to first order and in 10⁻⁶/K, is:

| Run | Along a | Along b | Along c | Least principal value | Middle | Greatest |
| --- | --- | --- | --- | --- | --- | --- |
| Main | 11.3 | 11.0 | 22.1 | 6.2 | 11.3 | 27.6 |
| Repeated with other settings | 11.2 | 10.7 | 23.4 | 4.3 | 11.3 | 30.5 |

As a test, six supercells were drawn from the harmonic phonons' own distribution of displacements, with zero-point motion. This is the rms force that the harmonic constants miss in them, as a share of the whole, at the first of 100, 300 and 600 K where it passes 40%. The test's supercell is smaller than the phonons', and has harmonic constants of its own. A large share need not shift an element's mean frequency much.

| T (K) | All atoms of S3 | Si | Ni | In |
| --- | --- | --- | --- | --- |
| 600 | 49% | 37% | 37% | 74% |

No bar covers anharmonicity beyond the quasi-harmonic level or the functional's error. The test against DFT enters only as overall ratios of the forces in a fixed cell, and strains nothing, so the potential's error can be far over these bars, most of all in the bulk modulus. With the force constants interpolated between the supercell's own wave vectors, S3 has imaginary modes down to 0.52i THz, which are left out of any sum that meets them. At q = (1/2, 1/2, 0) in the conventional cell's reciprocal axes, interpolation gives 0.52i THz, and a supercell that holds that wave vector gives 0.53i THz. So the structure may distort when cold, and values that hang on the lowest modes are unsure. In S3 49% of the rms force at 600 K isn't harmonic, so its values at that temperature and above are rough. No separate long-range electric term is added to the phonons, so the splitting of longitudinal from transverse optical modes is missing at Γ and rough near it. Values above room temperature assume that the phase survives. The electrons' heat capacity is left out.

The route over volume fits a parabola to the phonons' free energy and entropy. On the same volumes, other polynomials give:

| T (K) | Fit | Volume expansion (10⁻⁶/K) | Bulk modulus (GPa) |
| --- | --- | --- | --- |
| 600 | Parabola, as above | 47.7 | 75.7 |
| 600 | Cubic | 28.6 | 117.9 |
| 600 | Quartic | 20.8 | 161.1 |

So these quasi-harmonic values hang on the fit's order, which no bar covers. The higher orders also follow the noise more, so they don't replace the parabola's.

## Thermal conductivity of the lattice of polymorph S3

The phonons here are calculated in the learned interatomic potential that was used for the structure search.

Phonons carry heat in two ways. Each mode travels as a particle until it is scattered, which gives κ = Σ c·v·v·τ/V from its heat capacity c, group velocity v and lifetime τ. Where branches lie closer together than their widths, heat also passes between them like a wave. That second part, the coherence, comes from the terms of the Green–Kubo formula that join two different branches at one wave vector, each weighted by a Lorentzian of their difference in frequency with the sum of their widths. It is negligible in simple crystals, but its share grows with temperature, and it can dominate in large or soft cells. Both need the modes' widths, and so the cubic part of the energy.

### Polymorph S3

The structure (64 atoms in the primitive cell) is at rest in the potential, and its harmonic constants come from a supercell of 3392 atoms.

#### How anharmonic it is

Six supercells were drawn at each temperature from the harmonic phonons' own distribution of displacements, with zero-point motion and without modes under 0.3 THz. The measure is the rms of the force that the harmonic constants miss, over the rms of the whole force. The test's supercell is smaller than the phonons', and has harmonic constants of its own. Perturbation theory is taken here to be rough where that passes 0.4.

| T (K) | All atoms | Si | Ni | In |
| --- | --- | --- | --- | --- |
| 100 | 0.176 | 0.165 | 0.174 | 0.230 |
| 300 | 0.275 | 0.253 | 0.256 | 0.379 |
| 600 | 0.492 | 0.368 | 0.368 | 0.741 |

#### Third-order force constants

Each atom of the primitive cell was moved by ±0.03 Å along each axis, together with each atom within 5.35 Å of it, in a supercell of 512 atoms. That took 97,056 supercells. From the force F on a third atom, Φ = −[F(+,+) − F(+,−) − F(−,+) + F(−,−)]/(4h²), where h is the step. The constants were kept for the 58,402 ordered sets of three atoms, the first in the primitive cell, that all lie within that range of one another. They should not depend on the order of the three, and averaging over the orders changed them by 1.07%. They should also sum to zero over any one atom, since moving the whole crystal costs nothing. The cut-off breaks that rule slightly, and restoring it changed them by 1.58%.

#### Widths

A mode decays into two others, or merges with one, at a rate given by the golden rule, and its width is that rate over 2π. The sum runs over a mesh of 90 wave vectors, of which 46 are distinct, with tetrahedra for the conservation of energy. Natural isotopes add a width that doesn't depend on temperature. Widths here are full widths in THz, and a lifetime is τ = 1/(2π × width). These are the optical modes at Γ. The rule fails for a mode that is wider than its frequency, and overstates the isotopes' width in a flat branch. No separate long-range electric term is added to the phonons, so the splitting of longitudinal from transverse optical modes is missing at Γ and rough near it.

| Mode | THz | Width at 100 K | 300 K | 600 K | From isotopes | Lifetime at 300 K (ps) |
| --- | --- | --- | --- | --- | --- | --- |
| 4 | 0.20 | 0.0430 | 0.1303 | overdamped | 0.0000 | 1.22 |
| 5 | 0.28 | 0.0257 | 0.0782 | 0.1567 | 0.0000 | 2.03 |
| 6 | 0.45 | 0.0083 | 0.0263 | 0.0530 | 0.0000 | 6.04 |
| 7 | 0.48 | 0.0088 | 0.0278 | 0.0559 | 0.0000 | 5.72 |
| 8 | 0.53 | 0.0383 | 0.1183 | 0.2373 | 0.0000 | 1.35 |
| 9 | 0.61 | 0.1612 | 0.4851 | overdamped | 0.0000 | 0.328 |
| 10 | 0.70 | 0.0570 | 0.1740 | 0.3487 | 0.0000 | 0.915 |
| 11 | 0.77 | 0.0214 | 0.0686 | 0.1382 | 0.0000 | 2.32 |
| 12 | 0.80 | 0.0447 | 0.1366 | 0.2737 | 0.0000 | 1.17 |
| 13 | 0.87 | 0.0426 | 0.1330 | 0.2672 | 0.0000 | 1.20 |
| 14 | 0.88 | 0.2084 | 0.6365 | overdamped | 0.0000 | 0.250 |
| 15 | 0.98 | 0.0846 | 0.2608 | 0.5230 | 0.0000 | 0.610 |
| 16 | 1.10 | 0.1143 | 0.3496 | 0.7006 | 0.0000 | 0.455 |
| 17 | 1.10 | 0.0409 | 0.1300 | 0.2617 | 0.0000 | 1.22 |
| 18 | 1.20 | 0.0714 | 0.2235 | 0.4491 | 0.0000 | 0.712 |
| 19 | 1.25 | 0.0440 | 0.1367 | 0.2746 | 0.0000 | 1.16 |
| 20 | 1.41 | 0.0460 | 0.1467 | 0.2955 | 0.0000 | 1.08 |
| 21 | 1.43 | 0.0377 | 0.1202 | 0.2423 | 0.0000 | 1.32 |
| 22 | 1.53 | 0.0343 | 0.1085 | 0.2184 | 0.0000 | 1.47 |
| 23 | 1.55 | 0.0460 | 0.1463 | 0.2947 | 0.0000 | 1.09 |
| 24 | 1.57 | 0.0691 | 0.2155 | 0.4333 | 0.0000 | 0.739 |
| 25 | 1.78 | 0.0571 | 0.1801 | 0.3624 | 0.0000 | 0.884 |
| 26 | 1.79 | 0.0459 | 0.1476 | 0.2976 | 0.0000 | 1.08 |
| 27 | 1.79 | 0.0901 | 0.2770 | 0.5558 | 0.0000 | 0.574 |
| 28 | 1.89 | 0.0767 | 0.2401 | 0.4828 | 0.0001 | 0.663 |
| 29 | 1.91 | 0.0528 | 0.1689 | 0.3405 | 0.0000 | 0.942 |
| 30 | 1.97 | 0.0715 | 0.2264 | 0.4561 | 0.0001 | 0.703 |
| 31 | 2.06 | 0.2405 | 0.7295 | 1.4611 | 0.0001 | 0.218 |
| 32 | 2.09 | 0.0830 | 0.2637 | 0.5311 | 0.0001 | 0.603 |
| 33 | 2.18 | 0.0861 | 0.2752 | 0.5545 | 0.0001 | 0.578 |
| 34 | 2.29 | 0.0606 | 0.2000 | 0.4048 | 0.0001 | 0.795 |
| 35 | 2.32 | 0.0660 | 0.2082 | 0.4193 | 0.0002 | 0.764 |
| 36 | 2.38 | 0.2420 | 0.7310 | 1.4639 | 0.0002 | 0.218 |
| 37 | 2.44 | 0.0557 | 0.1786 | 0.3603 | 0.0005 | 0.889 |
| 38 | 2.45 | 0.1632 | 0.5025 | 1.0088 | 0.0004 | 0.316 |
| 39 | 2.47 | 0.1199 | 0.3834 | 0.7730 | 0.0002 | 0.415 |
| 40 | 2.51 | 0.1333 | 0.4130 | 0.8296 | 0.0005 | 0.385 |
| 41 | 2.57 | 0.1065 | 0.3335 | 0.6710 | 0.0007 | 0.476 |
| 42 | 2.60 | 0.0903 | 0.2954 | 0.5982 | 0.0003 | 0.538 |
| 43 | 2.66 | 0.1027 | 0.3354 | 0.6789 | 0.0004 | 0.474 |
| 44 | 2.71 | 0.1231 | 0.3749 | 0.7518 | 0.0002 | 0.424 |
| 45 | 2.72 | 0.0993 | 0.3063 | 0.6152 | 0.0002 | 0.519 |
| 46 | 2.75 | 0.1193 | 0.3799 | 0.7661 | 0.0003 | 0.419 |
| 47 | 2.78 | 0.0750 | 0.2492 | 0.5057 | 0.0003 | 0.638 |
| 48 | 2.82 | 0.1423 | 0.4341 | 0.8707 | 0.0002 | 0.366 |
| 49 | 2.98 | 0.0862 | 0.2730 | 0.5503 | 0.0003 | 0.582 |
| 50 | 2.98 | 0.0356 | 0.1432 | 0.2968 | 0.0004 | 1.11 |
| 51 | 2.99 | 0.0363 | 0.1458 | 0.3020 | 0.0004 | 1.09 |
| 52 | 3.07 | 0.0707 | 0.2220 | 0.4470 | 0.0003 | 0.716 |
| 53 | 3.15 | 0.0569 | 0.1979 | 0.4034 | 0.0007 | 0.801 |
| 54 | 3.17 | 0.0644 | 0.2169 | 0.4405 | 0.0006 | 0.732 |
| 55 | 3.26 | 0.0618 | 0.1957 | 0.3945 | 0.0005 | 0.811 |
| 56 | 3.33 | 0.0754 | 0.2534 | 0.5145 | 0.0008 | 0.626 |
| 57 | 3.35 | 0.0721 | 0.2397 | 0.4861 | 0.0006 | 0.662 |
| 58 | 3.37 | 0.1069 | 0.3427 | 0.6919 | 0.0004 | 0.464 |
| 59 | 3.40 | 0.1082 | 0.3423 | 0.6900 | 0.0006 | 0.464 |
| 60 | 3.41 | 0.1328 | 0.4278 | 0.8643 | 0.0004 | 0.372 |
| 61 | 3.42 | 0.1266 | 0.4084 | 0.8250 | 0.0007 | 0.389 |
| 62 | 3.53 | 0.1285 | 0.3863 | 0.7736 | 0.0004 | 0.412 |
| 63 | 3.62 | 0.0228 | 0.0920 | 0.1904 | 0.0007 | 1.72 |
| 64 | 3.63 | 0.0222 | 0.0907 | 0.1881 | 0.0006 | 1.74 |
| 65 | 3.64 | 0.0405 | 0.1340 | 0.2721 | 0.0007 | 1.18 |
| 66 | 3.66 | 0.0631 | 0.1978 | 0.3989 | 0.0005 | 0.803 |
| 67 | 3.70 | 0.0564 | 0.1777 | 0.3582 | 0.0007 | 0.892 |
| 68 | 3.76 | 0.0717 | 0.2317 | 0.4686 | 0.0017 | 0.682 |
| 69 | 3.81 | 0.0953 | 0.2896 | 0.5812 | 0.0010 | 0.548 |
| 70 | 3.89 | 0.0847 | 0.2737 | 0.5536 | 0.0028 | 0.576 |
| 71 | 3.90 | 0.0495 | 0.1782 | 0.3658 | 0.0023 | 0.882 |
| 72 | 3.91 | 0.0487 | 0.1747 | 0.3584 | 0.0024 | 0.898 |
| 73 | 3.97 | 0.0590 | 0.3027 | 0.6500 | 0.0076 | 0.513 |
| 74 | 3.97 | 0.0583 | 0.3002 | 0.6449 | 0.0076 | 0.517 |
| 75 | 4.02 | 0.0551 | 0.2919 | 0.6296 | 0.0056 | 0.535 |
| 76 | 4.02 | 0.0521 | 0.2757 | 0.5947 | 0.0070 | 0.563 |
| 77 | 4.06 | 0.1477 | 0.4431 | 0.8875 | 0.0007 | 0.359 |
| 78 | 4.11 | 0.1872 | 0.5591 | 1.1189 | 0.0009 | 0.284 |
| 79 | 4.14 | 0.1102 | 0.3520 | 0.7110 | 0.0019 | 0.450 |
| 80 | 4.19 | 0.0672 | 0.2273 | 0.4624 | 0.0021 | 0.694 |
| 81 | 4.22 | 0.2148 | 0.6430 | 1.2876 | 0.0011 | 0.247 |
| 82 | 4.39 | 0.1639 | 0.4853 | 0.9706 | 0.0010 | 0.327 |
| 83 | 4.42 | 0.1280 | 0.3856 | 0.7726 | 0.0010 | 0.412 |
| 84 | 4.47 | 0.0831 | 0.2638 | 0.5324 | 0.0016 | 0.600 |
| 85 | 4.50 | 0.0702 | 0.2335 | 0.4744 | 0.0020 | 0.676 |
| 86 | 4.55 | 0.1049 | 0.3199 | 0.6427 | 0.0010 | 0.496 |
| 87 | 4.59 | 0.0576 | 0.1971 | 0.4015 | 0.0014 | 0.802 |
| 88 | 4.66 | 0.1704 | 0.4957 | 0.9895 | 0.0008 | 0.321 |
| 89 | 4.70 | 0.0700 | 0.2202 | 0.4440 | 0.0011 | 0.719 |
| 90 | 4.77 | 0.0573 | 0.1805 | 0.3642 | 0.0020 | 0.872 |
| 91 | 4.80 | 0.0490 | 0.1524 | 0.3068 | 0.0026 | 1.03 |
| 92 | 4.85 | 0.0935 | 0.2736 | 0.5467 | 0.0018 | 0.578 |
| 93 | 5.42 | 0.0713 | 0.2203 | 0.4437 | 0.0044 | 0.708 |
| 94 | 5.45 | 0.0763 | 0.2328 | 0.4682 | 0.0042 | 0.672 |
| 95 | 5.73 | 0.0948 | 0.2786 | 0.5575 | 0.0019 | 0.567 |
| 96 | 5.74 | 0.0905 | 0.2658 | 0.5319 | 0.0021 | 0.594 |
| 97 | 5.75 | 0.0452 | 0.1617 | 0.3331 | 0.0057 | 0.951 |
| 98 | 5.76 | 0.0440 | 0.1565 | 0.3226 | 0.0063 | 0.978 |
| 99 | 5.83 | 0.0453 | 0.1572 | 0.3226 | 0.0065 | 0.972 |
| 100 | 5.84 | 0.0457 | 0.1577 | 0.3235 | 0.0060 | 0.972 |
| 101 | 5.90 | 0.0584 | 0.1978 | 0.4042 | 0.0039 | 0.789 |
| 102 | 5.92 | 0.0529 | 0.1790 | 0.3660 | 0.0042 | 0.869 |
| 103 | 5.96 | 0.0626 | 0.2041 | 0.4150 | 0.0064 | 0.756 |
| 104 | 5.96 | 0.0546 | 0.1819 | 0.3709 | 0.0064 | 0.845 |
| 105 | 6.29 | 0.0569 | 0.1995 | 0.4094 | 0.0064 | 0.773 |
| 106 | 6.31 | 0.0557 | 0.1966 | 0.4035 | 0.0066 | 0.783 |
| 107 | 6.33 | 0.0610 | 0.2109 | 0.4318 | 0.0041 | 0.740 |
| 108 | 6.34 | 0.0568 | 0.1984 | 0.4069 | 0.0037 | 0.788 |
| 109 | 6.47 | 0.1146 | 0.3568 | 0.7216 | 0.0071 | 0.437 |
| 110 | 6.51 | 0.1245 | 0.3798 | 0.7662 | 0.0069 | 0.412 |
| 111 | 6.56 | 0.1366 | 0.4174 | 0.8419 | 0.0081 | 0.374 |
| 112 | 6.56 | 0.1343 | 0.4061 | 0.8181 | 0.0092 | 0.383 |
| 113 | 6.88 | 0.1240 | 0.3645 | 0.7325 | 0.0073 | 0.428 |
| 114 | 6.88 | 0.1256 | 0.3677 | 0.7383 | 0.0075 | 0.424 |
| 115 | 6.99 | 0.1221 | 0.3700 | 0.7454 | 0.0067 | 0.423 |
| 116 | 7.00 | 0.1236 | 0.3732 | 0.7514 | 0.0110 | 0.414 |
| 117 | 7.14 | 0.1177 | 0.3545 | 0.7142 | 0.0163 | 0.429 |
| 118 | 7.17 | 0.1056 | 0.3162 | 0.6362 | 0.0132 | 0.483 |
| 119 | 7.23 | 0.0971 | 0.2883 | 0.5793 | 0.0065 | 0.540 |
| 120 | 7.26 | 0.1010 | 0.3022 | 0.6084 | 0.0167 | 0.499 |
| 121 | 7.37 | 0.1457 | 0.4369 | 0.8793 | 0.0082 | 0.358 |
| 122 | 7.38 | 0.1510 | 0.4595 | 0.9266 | 0.0064 | 0.342 |
| 123 | 7.40 | 0.1012 | 0.3465 | 0.7092 | 0.0050 | 0.453 |
| 124 | 7.44 | 0.0758 | 0.2812 | 0.5813 | 0.0030 | 0.560 |
| 125 | 7.50 | 0.1009 | 0.3057 | 0.6162 | 0.0068 | 0.509 |
| 126 | 7.55 | 0.0986 | 0.2991 | 0.6028 | 0.0102 | 0.515 |
| 127 | 7.59 | 0.0926 | 0.3340 | 0.6886 | 0.0066 | 0.467 |
| 128 | 7.59 | 0.0904 | 0.3188 | 0.6555 | 0.0064 | 0.489 |
| 129 | 7.67 | 0.0785 | 0.2576 | 0.5239 | 0.0045 | 0.607 |
| 130 | 7.71 | 0.0877 | 0.2829 | 0.5742 | 0.0064 | 0.550 |
| 131 | 7.78 | 0.0692 | 0.2214 | 0.4485 | 0.0030 | 0.709 |
| 132 | 7.79 | 0.0632 | 0.2061 | 0.4184 | 0.0032 | 0.760 |
| 133 | 7.83 | 0.0841 | 0.2859 | 0.5822 | 0.0029 | 0.551 |
| 134 | 7.83 | 0.0652 | 0.2174 | 0.4421 | 0.0045 | 0.717 |
| 135 | 7.89 | 0.0785 | 0.2495 | 0.5039 | 0.0053 | 0.625 |
| 136 | 7.91 | 0.0670 | 0.2264 | 0.4630 | 0.0039 | 0.691 |
| 137 | 7.92 | 0.0642 | 0.2185 | 0.4470 | 0.0037 | 0.716 |
| 138 | 7.98 | 0.0687 | 0.2197 | 0.4442 | 0.0028 | 0.715 |
| 139 | 7.99 | 0.0952 | 0.2950 | 0.5938 | 0.0026 | 0.535 |
| 140 | 7.99 | 0.0912 | 0.2838 | 0.5715 | 0.0029 | 0.555 |
| 141 | 8.50 | 0.1164 | 0.4426 | 0.9184 | 0.0057 | 0.355 |
| 142 | 8.50 | 0.1165 | 0.4431 | 0.9195 | 0.0057 | 0.355 |
| 143 | 8.53 | 0.0955 | 0.3864 | 0.8076 | 0.0058 | 0.406 |
| 144 | 8.54 | 0.0965 | 0.3862 | 0.8063 | 0.0052 | 0.407 |
| 145 | 8.77 | 0.2360 | 0.7338 | 1.4880 | 0.0000 | 0.217 |
| 146 | 8.77 | 0.2521 | 0.7991 | 1.6245 | 0.0001 | 0.199 |
| 147 | 8.78 | 0.2162 | 0.6558 | 1.3254 | 0.0001 | 0.243 |
| 148 | 8.79 | 0.2214 | 0.6757 | 1.3669 | 0.0001 | 0.236 |
| 149 | 9.59 | 0.0893 | 0.2337 | 0.4613 | 0.0045 | 0.668 |
| 150 | 9.65 | 0.0879 | 0.2246 | 0.4420 | 0.0076 | 0.685 |
| 151 | 9.68 | 0.0946 | 0.2400 | 0.4717 | 0.0086 | 0.640 |
| 152 | 9.68 | 0.0945 | 0.2396 | 0.4709 | 0.0085 | 0.641 |
| 153 | 9.90 | 0.0746 | 0.1773 | 0.3453 | 0.0109 | 0.845 |
| 154 | 9.90 | 0.0782 | 0.1869 | 0.3641 | 0.0204 | 0.768 |
| 155 | 9.90 | 0.0752 | 0.1795 | 0.3497 | 0.0217 | 0.791 |
| 156 | 9.91 | 0.0748 | 0.1775 | 0.3455 | 0.0105 | 0.846 |
| 157 | 10.13 | 0.1461 | 0.3571 | 0.6971 | 0.0293 | 0.412 |
| 158 | 10.14 | 0.1651 | 0.4179 | 0.8202 | 0.0282 | 0.357 |
| 159 | 10.14 | 0.1634 | 0.4139 | 0.8123 | 0.0262 | 0.362 |
| 160 | 10.15 | 0.1476 | 0.3710 | 0.7270 | 0.0308 | 0.396 |
| 161 | 10.30 | 0.1132 | 0.2628 | 0.5095 | 0.0358 | 0.533 |
| 162 | 10.31 | 0.1101 | 0.2540 | 0.4921 | 0.0355 | 0.550 |
| 163 | 10.38 | 0.1060 | 0.2448 | 0.4742 | 0.0036 | 0.641 |
| 164 | 10.38 | 0.1041 | 0.2401 | 0.4650 | 0.0032 | 0.654 |
| 165 | 10.71 | 0.1611 | 0.3790 | 0.7355 | 0.0469 | 0.374 |
| 166 | 10.76 | 0.1525 | 0.3669 | 0.7141 | 0.0374 | 0.394 |
| 167 | 10.77 | 0.1651 | 0.3983 | 0.7755 | 0.0400 | 0.363 |
| 168 | 10.84 | 0.1149 | 0.2628 | 0.5080 | 0.0473 | 0.513 |
| 169 | 10.92 | 0.0862 | 0.1910 | 0.3676 | 0.0066 | 0.805 |
| 170 | 10.92 | 0.0828 | 0.1835 | 0.3532 | 0.0093 | 0.825 |
| 171 | 11.01 | 0.0795 | 0.1769 | 0.3406 | 0.0094 | 0.855 |
| 172 | 11.01 | 0.0808 | 0.1792 | 0.3449 | 0.0115 | 0.835 |
| 173 | 11.15 | 0.1170 | 0.2707 | 0.5240 | 0.0655 | 0.473 |
| 174 | 11.17 | 0.0845 | 0.1869 | 0.3595 | 0.0365 | 0.712 |
| 175 | 11.19 | 0.1002 | 0.2242 | 0.4320 | 0.0519 | 0.576 |
| 176 | 11.19 | 0.1004 | 0.2246 | 0.4327 | 0.0516 | 0.576 |
| 177 | 11.21 | 0.1180 | 0.2590 | 0.4977 | 0.0841 | 0.464 |
| 178 | 11.22 | 0.1183 | 0.2584 | 0.4961 | 0.0557 | 0.507 |
| 179 | 11.34 | 0.1211 | 0.2625 | 0.5034 | 0.0942 | 0.446 |
| 180 | 11.34 | 0.1142 | 0.2475 | 0.4747 | 0.0953 | 0.464 |
| 181 | 11.64 | 0.4560 | 0.9865 | 1.8908 | 0.0000 | 0.161 |
| 182 | 11.64 | 0.4603 | 0.9963 | 1.9097 | 0.0000 | 0.160 |
| 183 | 11.67 | 0.4640 | 0.9974 | 1.9096 | 0.0001 | 0.160 |
| 184 | 11.68 | 0.5186 | 1.1109 | 2.1260 | 0.0000 | 0.143 |
| 185 | 11.82 | 0.0572 | 0.1227 | 0.2350 | 0.0060 | 1.24 |
| 186 | 11.82 | 0.0561 | 0.1207 | 0.2312 | 0.0060 | 1.26 |
| 187 | 11.83 | 0.0610 | 0.1311 | 0.2510 | 0.0062 | 1.16 |
| 188 | 11.83 | 0.0602 | 0.1294 | 0.2476 | 0.0062 | 1.17 |
| 189 | 11.97 | 0.4003 | 0.8582 | 1.6416 | 0.0332 | 0.179 |
| 190 | 11.97 | 0.3782 | 0.8095 | 1.5482 | 0.0329 | 0.189 |
| 191 | 12.00 | 0.3256 | 0.6960 | 1.3307 | 0.0342 | 0.218 |
| 192 | 12.01 | 0.3534 | 0.7549 | 1.4431 | 0.0347 | 0.202 |

Over the whole mesh at 300 K, with the branches numbered by frequency and the means weighted by heat capacity:

| Branch | Mean THz | Heat capacity (kJ/(m³ K)) | Mean speed (km/s) | Mean width (THz) | Particle conductivity (mW/(m K)) |
| --- | --- | --- | --- | --- | --- |
| 1 | 0.42 | 12.8 | 0.287 | overdamped | 0.1 |
| 2 | 0.50 | 14.0 | 0.649 | overdamped | 16.7 |
| 3 | 0.61 | 14.0 | 0.395 | 0.3876 | 0.6 |
| 4 | 0.78 | 14.2 | 0.275 | 0.6850 | 1.1 |
| 5 | 0.89 | 14.2 | 0.506 | 0.2940 | 8.3 |
| 6 | 1.08 | 14.2 | 0.519 | 0.4038 | 0.8 |
| 7 | 1.18 | 14.2 | 0.505 | 0.3989 | 1.3 |
| 8 | 1.27 | 14.1 | 0.571 | 0.3899 | 1.5 |
| 9 | 1.35 | 14.1 | 0.483 | 0.3138 | 1.1 |
| 10 | 1.40 | 14.1 | 0.474 | 0.3302 | 1.5 |
| 11 | 1.51 | 14.1 | 0.482 | 0.3566 | 1.9 |
| 12 | 1.59 | 14.1 | 0.651 | 0.2707 | 3.5 |
| 13 | 1.66 | 14.1 | 0.523 | 0.3386 | 2.6 |
| 14 | 1.73 | 14.1 | 0.501 | 0.3261 | 5.2 |
| 15 | 1.80 | 14.1 | 0.452 | 0.3362 | 2.0 |
| 16 | 1.85 | 14.1 | 0.611 | 0.1557 | 3.2 |
| 17 | 1.87 | 14.1 | 0.633 | 0.2440 | 3.0 |
| 18 | 1.92 | 14.1 | 0.607 | 0.3440 | 1.6 |
| 19 | 1.97 | 14.1 | 0.559 | 0.3862 | 1.2 |
| 20 | 2.03 | 14.1 | 0.560 | 0.3378 | 1.7 |
| 21 | 2.07 | 14.1 | 0.509 | 0.3033 | 1.6 |
| 22 | 2.10 | 14.1 | 0.538 | 0.2451 | 1.5 |
| 23 | 2.15 | 14.1 | 0.467 | 0.2237 | 1.0 |
| 24 | 2.19 | 14.0 | 0.505 | 0.3332 | 1.9 |
| 25 | 2.29 | 14.0 | 0.410 | 0.6575 | 0.7 |
| 26 | 2.33 | 14.0 | 0.523 | 0.3189 | 1.6 |
| 27 | 2.40 | 14.0 | 0.459 | 0.4066 | 1.1 |
| 28 | 2.44 | 14.0 | 0.406 | 0.3171 | 0.8 |
| 29 | 2.51 | 14.0 | 0.388 | 0.2774 | 0.9 |
| 30 | 2.58 | 14.0 | 0.545 | 0.2873 | 1.8 |
| 31 | 2.63 | 14.0 | 0.454 | 0.4288 | 0.8 |
| 32 | 2.68 | 14.0 | 0.495 | 0.3454 | 1.1 |
| 33 | 2.74 | 14.0 | 0.566 | 0.3902 | 1.9 |
| 34 | 2.77 | 14.0 | 0.522 | 0.3468 | 1.0 |
| 35 | 2.83 | 14.0 | 0.599 | 0.3720 | 1.3 |
| 36 | 2.87 | 13.9 | 0.568 | 0.3098 | 1.3 |
| 37 | 2.92 | 13.9 | 0.516 | 0.3138 | 1.2 |
| 38 | 2.95 | 13.9 | 0.420 | 0.2774 | 0.7 |
| 39 | 3.00 | 13.9 | 0.469 | 0.2922 | 0.9 |
| 40 | 3.05 | 13.9 | 0.502 | 0.3104 | 0.8 |
| 41 | 3.09 | 13.9 | 0.476 | 0.2806 | 1.1 |
| 42 | 3.12 | 13.9 | 0.522 | 0.2554 | 1.0 |
| 43 | 3.16 | 13.9 | 0.484 | 0.2409 | 0.9 |
| 44 | 3.21 | 13.9 | 0.635 | 0.2911 | 1.4 |
| 45 | 3.24 | 13.9 | 0.655 | 0.3038 | 1.5 |
| 46 | 3.30 | 13.9 | 0.655 | 0.2658 | 1.7 |
| 47 | 3.33 | 13.9 | 0.598 | 0.2701 | 1.8 |
| 48 | 3.36 | 13.9 | 0.660 | 0.2457 | 2.1 |
| 49 | 3.41 | 13.8 | 0.599 | 0.2552 | 1.5 |
| 50 | 3.45 | 13.8 | 0.516 | 0.2330 | 1.2 |
| 51 | 3.48 | 13.8 | 0.581 | 0.2504 | 1.8 |
| 52 | 3.51 | 13.8 | 0.572 | 0.2329 | 2.3 |
| 53 | 3.54 | 13.8 | 0.485 | 0.2811 | 1.2 |
| 54 | 3.58 | 13.8 | 0.350 | 0.2800 | 0.5 |
| 55 | 3.61 | 13.8 | 0.332 | 0.2597 | 0.6 |
| 56 | 3.64 | 13.8 | 0.331 | 0.2186 | 0.6 |
| 57 | 3.66 | 13.8 | 0.415 | 0.2939 | 0.7 |
| 58 | 3.72 | 13.8 | 0.373 | 0.3184 | 0.5 |
| 59 | 3.75 | 13.8 | 0.376 | 0.3727 | 0.5 |
| 60 | 3.78 | 13.8 | 0.342 | 0.3528 | 0.5 |
| 61 | 3.81 | 13.8 | 0.321 | 0.2842 | 0.5 |
| 62 | 3.87 | 13.7 | 0.453 | 0.2572 | 0.9 |
| 63 | 3.90 | 13.7 | 0.341 | 0.2733 | 0.6 |
| 64 | 3.93 | 13.7 | 0.381 | 0.2847 | 0.7 |
| 65 | 3.96 | 13.7 | 0.407 | 0.2575 | 0.6 |
| 66 | 4.00 | 13.7 | 0.499 | 0.2465 | 1.1 |
| 67 | 4.04 | 13.7 | 0.518 | 0.2647 | 1.1 |
| 68 | 4.08 | 13.7 | 0.593 | 0.2756 | 1.2 |
| 69 | 4.11 | 13.7 | 0.540 | 0.2805 | 1.1 |
| 70 | 4.18 | 13.7 | 0.481 | 0.2538 | 1.1 |
| 71 | 4.21 | 13.7 | 0.495 | 0.2695 | 1.1 |
| 72 | 4.24 | 13.7 | 0.455 | 0.2756 | 0.8 |
| 73 | 4.27 | 13.7 | 0.358 | 0.3058 | 0.4 |
| 74 | 4.34 | 13.6 | 0.479 | 0.2613 | 1.3 |
| 75 | 4.39 | 13.6 | 0.460 | 0.2683 | 1.4 |
| 76 | 4.46 | 13.6 | 0.597 | 0.2552 | 2.1 |
| 77 | 4.49 | 13.6 | 0.631 | 0.2478 | 2.6 |
| 78 | 4.52 | 13.6 | 0.514 | 0.2421 | 1.3 |
| 79 | 4.55 | 13.6 | 0.598 | 0.2554 | 2.3 |
| 80 | 4.62 | 13.6 | 0.589 | 0.3424 | 1.6 |
| 81 | 4.68 | 13.5 | 0.893 | 0.2076 | 3.5 |
| 82 | 4.71 | 13.5 | 0.771 | 0.1982 | 3.9 |
| 83 | 4.75 | 13.5 | 0.565 | 0.2212 | 1.7 |
| 84 | 4.77 | 13.5 | 0.562 | 0.2121 | 1.9 |
| 85 | 4.93 | 13.5 | 0.737 | 0.1941 | 3.0 |
| 86 | 4.95 | 13.5 | 0.634 | 0.2187 | 2.0 |
| 87 | 5.01 | 13.5 | 0.654 | 0.2153 | 1.9 |
| 88 | 5.04 | 13.4 | 0.607 | 0.2387 | 1.6 |
| 89 | 5.22 | 13.4 | 0.831 | 0.1912 | 3.9 |
| 90 | 5.24 | 13.4 | 0.801 | 0.1857 | 3.7 |
| 91 | 5.29 | 13.4 | 0.764 | 0.1969 | 3.4 |
| 92 | 5.30 | 13.4 | 0.739 | 0.2201 | 2.8 |
| 93 | 5.61 | 13.3 | 0.696 | 0.2219 | 2.9 |
| 94 | 5.62 | 13.3 | 0.673 | 0.2210 | 2.8 |
| 95 | 5.68 | 13.3 | 0.681 | 0.2276 | 2.6 |
| 96 | 5.69 | 13.3 | 0.659 | 0.2241 | 2.5 |
| 97 | 5.85 | 13.2 | 0.792 | 0.2050 | 2.6 |
| 98 | 5.86 | 13.2 | 0.792 | 0.2094 | 2.6 |
| 99 | 5.90 | 13.2 | 0.725 | 0.2114 | 2.1 |
| 100 | 5.91 | 13.2 | 0.727 | 0.2096 | 2.2 |
| 101 | 6.12 | 13.1 | 0.723 | 0.2437 | 2.6 |
| 102 | 6.13 | 13.1 | 0.706 | 0.2410 | 2.4 |
| 103 | 6.21 | 13.1 | 0.611 | 0.2290 | 1.5 |
| 104 | 6.22 | 13.1 | 0.636 | 0.2218 | 1.8 |
| 105 | 6.32 | 13.0 | 0.470 | 0.2385 | 0.9 |
| 106 | 6.33 | 13.0 | 0.453 | 0.2378 | 0.9 |
| 107 | 6.39 | 13.0 | 0.458 | 0.2374 | 0.9 |
| 108 | 6.40 | 13.0 | 0.462 | 0.2325 | 1.0 |
| 109 | 6.61 | 12.9 | 0.462 | 0.2955 | 0.8 |
| 110 | 6.62 | 12.9 | 0.453 | 0.2950 | 0.8 |
| 111 | 6.67 | 12.9 | 0.460 | 0.3140 | 0.7 |
| 112 | 6.67 | 12.9 | 0.462 | 0.3126 | 0.7 |
| 113 | 6.89 | 12.8 | 0.600 | 0.2546 | 2.9 |
| 114 | 6.89 | 12.8 | 0.603 | 0.2446 | 3.2 |
| 115 | 6.95 | 12.8 | 0.692 | 0.2620 | 3.3 |
| 116 | 6.96 | 12.8 | 0.679 | 0.2590 | 3.4 |
| 117 | 7.07 | 12.8 | 0.466 | 0.2551 | 1.2 |
| 118 | 7.08 | 12.8 | 0.454 | 0.2510 | 1.2 |
| 119 | 7.14 | 12.7 | 0.475 | 0.2744 | 0.9 |
| 120 | 7.17 | 12.7 | 0.451 | 0.2736 | 0.9 |
| 121 | 7.27 | 12.7 | 0.369 | 0.2740 | 0.6 |
| 122 | 7.29 | 12.7 | 0.356 | 0.2782 | 0.5 |
| 123 | 7.34 | 12.7 | 0.379 | 0.2923 | 0.5 |
| 124 | 7.34 | 12.7 | 0.369 | 0.2800 | 0.6 |
| 125 | 7.47 | 12.6 | 0.533 | 0.2891 | 1.1 |
| 126 | 7.49 | 12.6 | 0.548 | 0.2786 | 1.2 |
| 127 | 7.54 | 12.6 | 0.520 | 0.2920 | 1.1 |
| 128 | 7.56 | 12.6 | 0.502 | 0.2797 | 1.1 |
| 129 | 7.69 | 12.5 | 0.340 | 0.2624 | 0.4 |
| 130 | 7.72 | 12.5 | 0.330 | 0.2658 | 0.4 |
| 131 | 7.80 | 12.5 | 0.432 | 0.2501 | 0.7 |
| 132 | 7.81 | 12.5 | 0.458 | 0.2414 | 0.7 |
| 133 | 8.06 | 12.4 | 0.476 | 0.3171 | 0.7 |
| 134 | 8.08 | 12.4 | 0.469 | 0.2968 | 0.7 |
| 135 | 8.11 | 12.4 | 0.482 | 0.3125 | 0.7 |
| 136 | 8.12 | 12.4 | 0.493 | 0.3057 | 0.8 |
| 137 | 8.23 | 12.3 | 0.414 | 0.3482 | 0.4 |
| 138 | 8.29 | 12.3 | 0.421 | 0.3109 | 0.5 |
| 139 | 8.32 | 12.3 | 0.436 | 0.3454 | 0.4 |
| 140 | 8.32 | 12.3 | 0.434 | 0.3419 | 0.4 |
| 141 | 8.55 | 12.2 | 0.475 | 0.3404 | 0.5 |
| 142 | 8.56 | 12.2 | 0.472 | 0.3347 | 0.6 |
| 143 | 8.59 | 12.2 | 0.451 | 0.3289 | 0.5 |
| 144 | 8.59 | 12.2 | 0.456 | 0.3205 | 0.5 |
| 145 | 8.98 | 12.0 | 0.336 | 0.4764 | 0.2 |
| 146 | 8.98 | 12.0 | 0.335 | 0.4794 | 0.2 |
| 147 | 9.00 | 12.0 | 0.296 | 0.4596 | 0.1 |
| 148 | 9.01 | 12.0 | 0.295 | 0.4411 | 0.2 |
| 149 | 9.38 | 11.8 | 0.516 | 0.3054 | 1.3 |
| 150 | 9.41 | 11.8 | 0.532 | 0.3000 | 1.4 |
| 151 | 9.43 | 11.8 | 0.512 | 0.3050 | 1.1 |
| 152 | 9.44 | 11.8 | 0.523 | 0.2898 | 1.2 |
| 153 | 9.62 | 11.7 | 0.327 | 0.2701 | 0.3 |
| 154 | 9.63 | 11.7 | 0.329 | 0.2778 | 0.3 |
| 155 | 9.66 | 11.7 | 0.289 | 0.2719 | 0.2 |
| 156 | 9.67 | 11.7 | 0.290 | 0.2611 | 0.3 |
| 157 | 9.91 | 11.6 | 0.592 | 0.3780 | 1.3 |
| 158 | 9.93 | 11.6 | 0.596 | 0.3534 | 1.4 |
| 159 | 9.95 | 11.5 | 0.510 | 0.3493 | 0.9 |
| 160 | 9.96 | 11.5 | 0.541 | 0.3390 | 1.3 |
| 161 | 10.07 | 11.5 | 0.394 | 0.3150 | 0.5 |
| 162 | 10.09 | 11.5 | 0.340 | 0.2883 | 0.4 |
| 163 | 10.11 | 11.5 | 0.562 | 0.2918 | 1.8 |
| 164 | 10.12 | 11.5 | 0.555 | 0.2929 | 1.8 |
| 165 | 10.35 | 11.3 | 0.690 | 0.3036 | 2.2 |
| 166 | 10.37 | 11.3 | 0.723 | 0.2990 | 2.4 |
| 167 | 10.39 | 11.3 | 0.519 | 0.3055 | 1.0 |
| 168 | 10.40 | 11.3 | 0.553 | 0.2924 | 1.1 |
| 169 | 10.86 | 11.1 | 0.307 | 0.3721 | 0.2 |
| 170 | 10.93 | 11.1 | 0.251 | 0.3306 | 0.1 |
| 171 | 10.94 | 11.1 | 0.261 | 0.3323 | 0.2 |
| 172 | 10.97 | 11.0 | 0.240 | 0.3310 | 0.1 |
| 173 | 11.14 | 11.0 | 0.266 | 0.3122 | 0.2 |
| 174 | 11.14 | 11.0 | 0.280 | 0.3685 | 0.2 |
| 175 | 11.17 | 11.0 | 0.271 | 0.3347 | 0.1 |
| 176 | 11.17 | 11.0 | 0.272 | 0.3337 | 0.1 |
| 177 | 11.23 | 10.9 | 0.255 | 0.4532 | 0.2 |
| 178 | 11.24 | 10.9 | 0.238 | 0.4346 | 0.2 |
| 179 | 11.27 | 10.9 | 0.246 | 0.3471 | 0.2 |
| 180 | 11.28 | 10.9 | 0.239 | 0.3416 | 0.1 |
| 181 | 11.36 | 10.9 | 0.252 | 0.3516 | 0.4 |
| 182 | 11.36 | 10.9 | 0.265 | 0.3467 | 0.4 |
| 183 | 11.40 | 10.8 | 0.255 | 0.3768 | 0.4 |
| 184 | 11.40 | 10.8 | 0.253 | 0.3780 | 0.4 |
| 185 | 12.13 | 10.5 | 0.415 | 0.8268 | 0.2 |
| 186 | 12.13 | 10.5 | 0.415 | 0.8399 | 0.2 |
| 187 | 12.15 | 10.5 | 0.406 | 0.8275 | 0.2 |
| 188 | 12.16 | 10.5 | 0.406 | 0.8576 | 0.2 |
| 189 | 12.42 | 10.3 | 0.864 | 0.7022 | 0.8 |
| 190 | 12.43 | 10.3 | 0.864 | 0.7064 | 0.8 |
| 191 | 12.45 | 10.3 | 0.864 | 0.7059 | 0.8 |
| 192 | 12.46 | 10.3 | 0.865 | 0.7191 | 0.8 |

The heat capacity comes to 2.47 MJ/(m³ K), and the last column to 0.262 W/(m K). The mean mode moves at 0.50 km/s. Weighted by the particle conductivity, the median speed is 1.18 km/s, the median lifetime 0.77 ps and the median mean free path 0.91 nm.

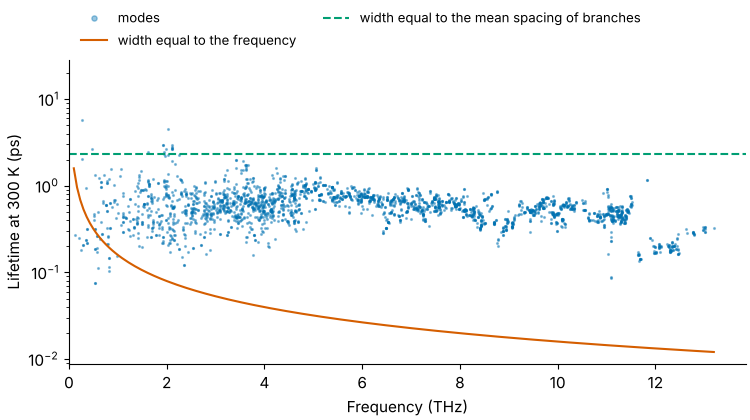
The lifetimes at 300 K of 2,500 modes of S3, picked at random from the mesh's distinct wave vectors. Modes below the dashed line overlap their neighbours, as do some above it where branches crowd. Below the solid line a mode would hardly oscillate, and 26 of those drawn lie there.

#### The conductivity

Conductivities are in W/(m K). x, y and z are the Cartesian axes in which the conventional cell's unit vectors are a = (1.000, 0.000, 0.000), b = (0.000, 1.000, −0.001), c = (0.034, 0.033, 0.999).

| T (K) | xx | yy | zz | yz | xz | xy | Mean as particles | Mean between branches | Mean in total | Width ÷ frequency, capped at 100%, mean by heat capacity |
| --- | --- | --- | --- | --- | --- | --- | --- | --- | --- | --- |
| 50 | 0.873 | 1.045 | 0.617 | −0.094 | −0.015 | 0.008 | 0.719 | 0.126 | 0.845 | 3.1% |
| 100 | 0.901 | 1.124 | 0.492 | −0.069 | −0.007 | 0.003 | 0.575 | 0.264 | 0.839 | 4.2% |
| 150 | 0.831 | 1.061 | 0.471 | −0.063 | −0.004 | 0.002 | 0.453 | 0.335 | 0.788 | 5.3% |
| 200 | 0.771 | 0.986 | 0.462 | −0.061 | −0.003 | 0.002 | 0.367 | 0.373 | 0.740 | 6.4% |
| 300 | 0.687 | 0.870 | 0.453 | −0.059 | −0.002 | 0.001 | 0.262 | 0.408 | 0.670 | 8.8% |
| 400 | 0.634 | 0.795 | 0.444 | −0.059 | −0.002 | 0.001 | 0.202 | 0.422 | 0.624 | 11.1% |
| 500 | 0.597 | 0.743 | 0.436 | −0.058 | −0.001 | 0.001 | 0.164 | 0.428 | 0.592 | 13.5% |
| 600 | 0.570 | 0.704 | 0.429 | −0.057 | −0.001 | 0.000 | 0.138 | 0.430 | 0.568 | 15.7% |
| 750 | 0.541 | 0.661 | 0.418 | −0.055 | −0.001 | 0.000 | 0.111 | 0.429 | 0.540 | 19.0% |
| 900 | 0.519 | 0.629 | 0.407 | −0.053 | −0.001 | 0.000 | 0.093 | 0.426 | 0.519 | 22.2% |

At 300 K the principal values are 0.444, 0.687 and 0.879, and the terms between branches give 61% of the mean. From 300 to 600 K the mean goes as T to the power −0.24, where particles with a classical heat capacity would give −1. The value at 50 K hangs on few modes, and is the least sure.

With the heat capacity C, the mean conductivity gives the diffusivity κ/C, which sets how fast a change of temperature spreads, and the effusivity √(κC), which sets how much heat a surface takes up.

| T (K) | κ (W/(m K)) | C (MJ/(m³ K)) | Diffusivity (mm²/s) | Effusivity (W √s/(m² K)) |
| --- | --- | --- | --- | --- |
| 100 | 0.839 | 1.48 | 0.567 | 1110 |
| 300 | 0.670 | 2.47 | 0.271 | 1290 |
| 600 | 0.568 | 2.66 | 0.214 | 1230 |

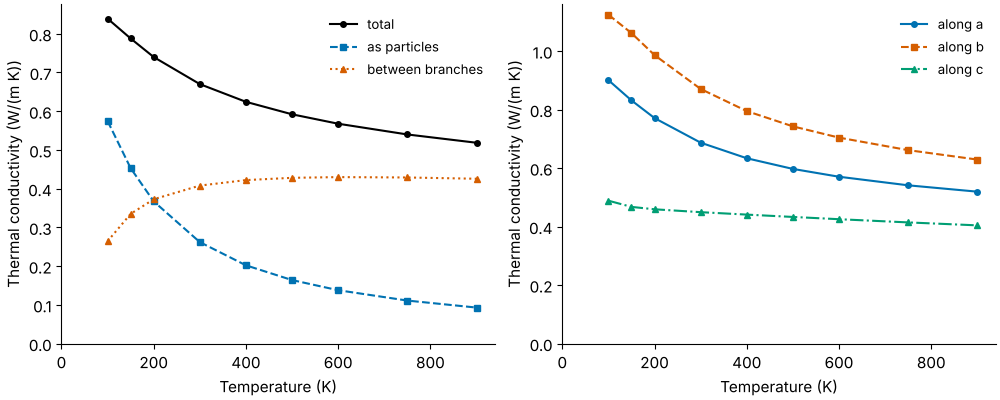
The lattice's thermal conductivity of S3, from the first run (on a mesh, with Lorentzian lines), as the mean over directions with its two parts (left), and in total along the conventional cell's axes (right).

#### Which phonons carry it

| Frequency (THz) | Particle conductivity at 300 K (mW/(m K)) |
| --- | --- |
| 0.00 to 0.66 | 26.1 |
| 0.66 to 1.32 | 7.9 |
| 1.32 to 1.98 | 23.1 |
| 1.98 to 2.65 | 19.0 |
| 2.65 to 3.31 | 17.3 |
| 3.31 to 3.97 | 18.0 |
| 3.97 to 4.63 | 22.9 |
| 4.63 to 5.29 | 21.7 |
| 5.29 to 5.95 | 25.6 |
| 5.95 to 6.61 | 13.8 |
| 6.61 to 7.28 | 20.6 |
| 7.28 to 7.94 | 9.4 |
| 7.94 to 8.60 | 5.0 |
| 8.60 to 9.26 | 5.5 |
| 9.26 to 9.92 | 7.4 |
| 9.92 to 10.58 | 9.7 |
| 10.58 to 11.24 | 3.1 |
| 11.24 to 11.90 | 2.2 |
| 11.90 to 12.57 | 2.4 |
| 12.57 to 13.23 | 1.4 |

| Mean free path up to (nm) | Share of the particle conductivity |
| --- | --- |
| 0.12 | 1.1% |
| 0.24 | 6.0% |
| 0.48 | 21.7% |
| 0.96 | 52.9% |
| 1.9 | 79.0% |
| 3.9 | 90.2% |
| 7.7 | 91.4% |
| 15 | 91.8% |
| 31 | 94.5% |
| 62 | 94.5% |

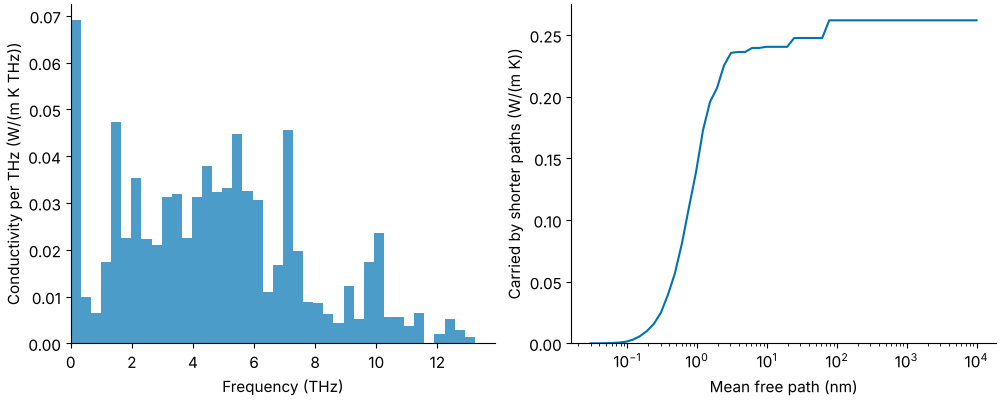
Which phonons of S3 carry the particle part of the conductivity at 300 K, by frequency (left) and accumulated over mean free path (right). Half of it comes from under 4.6 THz, and half from paths shorter than 0.91 nm.

Walls a distance L apart add a rate of about v/L to each mode. This is the mean conductivity with them, taking the terms between branches as unchanged, beside that of an isotopically pure crystal.

| T (K) | Large crystal | L = 10 nm | L = 30 nm | L = 100 nm | L = 1,000 nm | No isotopes |
| --- | --- | --- | --- | --- | --- | --- |
| 100 | 0.839 | 0.653 | 0.732 | 0.782 | 0.828 | 0.861 |
| 300 | 0.670 | 0.631 | 0.649 | 0.660 | 0.669 | 0.675 |
| 600 | 0.568 | 0.554 | 0.561 | 0.565 | 0.567 | 0.569 |

#### Convergence

At 300 K, as means over directions in W/(m K):

| Run | Wave vectors | Range of the constants (Å) | As particles | Between branches | Total |
| --- | --- | --- | --- | --- | --- |
| Main | 90 | 5.35 | 0.262 | 0.408 | 0.670 |
| Coarser mesh | 30 | 5.35 | 0.236 | 0.408 | 0.644 |
| Coarser mesh and shorter range | 30 | 4.38 | 0.241 | 0.408 | 0.649 |

The bar below also uses the test against r²SCAN+rVV10 that was made for the thermal expansion, in which the potential's harmonic forces were 1.00 times DFT's, and its anharmonic ones 0.98 times.

The runs' differences give an error bar on the mean at 300 K. Where the finer mesh gives more, what a mesh misses is taken to go as its spacing. The particle part goes as the harmonic constants to the power 3.5, over the square of the cubic ones, and the coherence roughly as the root of the harmonic ones. Scaling each set to match DFT's forces gives the last two rows.

| Source | Arithmetic | Change (W/(m K)) |
| --- | --- | --- |
| Mesh, carried on to an endless one | (0.670 − 0.644)/(∛(90/30) − 1) | 0.059 |
| Range of the constants | 0.649 − 0.644 | 0.005 |
| The potential against DFT, in the particle part | 0.262 × (0.98²/1.00^3.5 − 1) | −0.010 |
| The potential against DFT, in the coherence | 0.408 × (1/√1.00 − 1) | 0.000 |

The root of the sum of their squares is 0.060 W/(m K).

A finite mesh misses the longest sound waves, and relaxation times treat collisions that keep the crystal momentum as if they resisted the flow. Both tend to make the value too low, and leaving out four-phonon scattering and defects makes it too high.

### The polymorph's values

At 300 K the mean is 0.67 ± 0.06 W/(m K). That bar is the mean's alone, and covers the mesh and the range of the third-order constants, and the potential's difference from DFT. It doesn't cover the harmonic supercell's size, four-phonon scattering, the shift of frequencies with temperature or defects, which may matter more.

At 300 K S3 conducts 0.687, 0.871 and 0.449 W/(m K) along its conventional axes a, b and c. Half of its particle part comes from mean free paths under 0.91 nm, and grains of 30 nm would bring the mean down to 0.649 W/(m K).

In S3 the modes' widths at 300 K average 9% of their frequencies, counting none as over 100%, and modes wider than their frequency hold 1.0% of the heat capacity. The theory takes the widths to be small, so the value is far rougher than its bar. This is the lattice's part alone. If it is a metal, as in the DFT that relaxed it, the electrons carry heat too and scatter the phonons, and both are left out. With the force constants interpolated between the supercell's own wave vectors, S3 has imaginary modes down to 0.52i THz, which are left out of any sum that meets them. At q = (1/2, 1/2, 0) in the conventional cell's reciprocal axes, interpolation gives 0.52i THz, and a supercell that holds that wave vector gives 0.53i THz. So the structure may distort when cold, and values that hang on the lowest modes are unsure. In S3 49% of the rms force at 600 K isn't harmonic, so its values at that temperature and above are rough. No separate long-range electric term is added to the phonons, so the splitting of longitudinal from transverse optical modes is missing at Γ and rough near it. The values are for a perfect crystal, and assume that the phase survives at each temperature.



Further known sources of error: the mesh of k-points or wave vectors.

## Powder patterns and thermal motion of polymorph S3

DFT here is VASP in r²SCAN+rVV10.

The phonons here are calculated in the learned interatomic potential that was used for the structure search.

A powder pattern is how a laboratory would recognise the phase. The lines' places follow from the cell by Bragg's law, λ = 2d sin θ, and their strengths from the structure factor F = Σ f·exp(−2π² g·U·g)·exp(2πi g·r), summed over the atoms. Here g is the reciprocal vector of length 1/d, r an atom's place, U its tensor of mean square displacements, and f its scattering strength. For X-rays f starts at the atomic number and falls with sin θ/λ, and for neutrons it's a fixed length, which doesn't grow with the atomic number. Both come from standard tables for neutral, natural atoms. The wavelength is set to λ = 1.5406 Å (copper Kα₁) throughout.

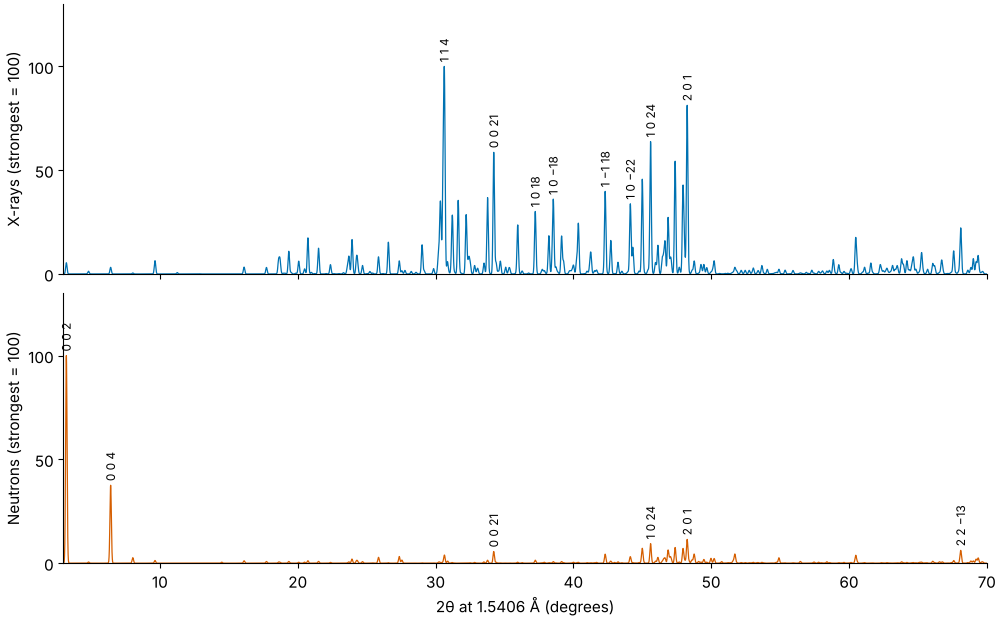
The calculated powder pattern of S3, for X-rays (top) and neutrons (bottom). Lines are given a full width of 0.12°, and some strong peaks are labelled, in the conventional cell of S3, by the reflection that adds the most at their top.

### Polymorph S3

DFT's static cell, in P1, has a = 3.753, b = 4.750 and c = 54.648 Å, with α = 88.1°, β = 88.1° and γ = 90.0°. The thermal strain comes from the learned potential's phonons in twelve strained cells. To first order it is the elastic compliance times Σ E·γ/V, where E is a mode's energy with its zero-point part, γ its Grüneisen tensor and V the volume. At 300 K that gives 0.43%, 0.42% and 0.70% along a, b and c. The cell then has a = 3.769, b = 4.770 and c = 55.033 Å, with α = 88.4°, β = 88.1° and γ = 90.0°, which is 1.6% larger in volume. The fractional coordinates are left as DFT's.

#### Thermal motion

An atom of mass m has U = Σ E·e·e*/(m·ω²), averaged over the mesh's wave vectors and summed over the branches, where E is a mode's energy with its zero-point part and e the atom's part of its eigenvector. These come from the learned potential's harmonic phonons, on a mesh of 16×14×2. A finite mesh misses a little of the longest waves' motion. At 300 K the distinct sites have the following, in Å², with B = 8π²U for the mean.

| Element and Wyckoff letter | x | y | z | Least U | Middle | Greatest | Mean U | B |
| --- | --- | --- | --- | --- | --- | --- | --- | --- |
| Si a | 0.5702 | 0.4168 | 0.3211 | 0.0040 | 0.0066 | 0.0124 | 0.0077 | 0.61 |
| Si a | 0.1516 | 0.0337 | 0.1566 | 0.0040 | 0.0065 | 0.0124 | 0.0076 | 0.60 |
| Si a | 0.6396 | 0.5652 | 0.1802 | 0.0044 | 0.0061 | 0.0065 | 0.0057 | 0.45 |
| Si a | 0.0818 | 0.8849 | 0.2976 | 0.0044 | 0.0062 | 0.0065 | 0.0057 | 0.45 |
| Si a | 0.5924 | 0.1749 | 0.2767 | 0.0051 | 0.0058 | 0.0086 | 0.0065 | 0.51 |
| Si a | 0.1291 | 0.2748 | 0.2011 | 0.0051 | 0.0058 | 0.0086 | 0.0065 | 0.51 |
| Si a | 0.1654 | 0.5751 | 0.1287 | 0.0040 | 0.0067 | 0.0111 | 0.0073 | 0.57 |
| Si a | 0.5563 | 0.8742 | 0.3492 | 0.0040 | 0.0068 | 0.0107 | 0.0072 | 0.57 |
| Si a | 0.0451 | 0.3988 | 0.3726 | 0.0048 | 0.0067 | 0.0071 | 0.0062 | 0.49 |
| Si a | 0.6770 | 0.0526 | 0.1049 | 0.0047 | 0.0066 | 0.0070 | 0.0061 | 0.48 |
| Si a | 0.1876 | 0.3374 | 0.0832 | 0.0062 | 0.0064 | 0.0094 | 0.0074 | 0.58 |
| Si a | 0.5342 | 0.1144 | 0.3945 | 0.0062 | 0.0064 | 0.0104 | 0.0077 | 0.60 |
| Si a | 0.8100 | 0.0342 | 0.8455 | 0.0040 | 0.0065 | 0.0124 | 0.0076 | 0.60 |
| Si a | 0.3924 | 0.6448 | 0.6810 | 0.0040 | 0.0066 | 0.0124 | 0.0077 | 0.61 |
| Si a | 0.8808 | 0.1778 | 0.7046 | 0.0044 | 0.0062 | 0.0065 | 0.0057 | 0.45 |
| Si a | 0.3223 | 0.5025 | 0.8219 | 0.0044 | 0.0062 | 0.0065 | 0.0057 | 0.45 |
| Si a | 0.8328 | 0.7927 | 0.8010 | 0.0051 | 0.0058 | 0.0087 | 0.0065 | 0.51 |
| Si a | 0.3702 | 0.8882 | 0.7254 | 0.0051 | 0.0058 | 0.0086 | 0.0065 | 0.51 |
| Si a | 0.4064 | 0.1871 | 0.6529 | 0.0040 | 0.0069 | 0.0107 | 0.0072 | 0.57 |
| Si a | 0.7960 | 0.4919 | 0.8735 | 0.0040 | 0.0068 | 0.0111 | 0.0073 | 0.58 |
| Si a | 0.2846 | 0.0183 | 0.8971 | 0.0047 | 0.0066 | 0.0069 | 0.0061 | 0.48 |
| Si a | 0.9179 | 0.6613 | 0.6294 | 0.0047 | 0.0067 | 0.0071 | 0.0062 | 0.49 |
| Si a | 0.4288 | 0.9453 | 0.6076 | 0.0062 | 0.0064 | 0.0104 | 0.0077 | 0.61 |
| Si a | 0.7740 | 0.7341 | 0.9188 | 0.0059 | 0.0063 | 0.0098 | 0.0073 | 0.58 |
| Ni a | 0.0842 | 0.3772 | 0.2934 | 0.0050 | 0.0066 | 0.0069 | 0.0062 | 0.49 |
| Ni a | 0.6374 | 0.0727 | 0.1842 | 0.0050 | 0.0066 | 0.0069 | 0.0062 | 0.49 |
| Ni a | 0.0632 | 0.6444 | 0.3350 | 0.0033 | 0.0068 | 0.0078 | 0.0060 | 0.47 |
| Ni a | 0.0632 | 0.1444 | 0.3348 | 0.0033 | 0.0065 | 0.0099 | 0.0066 | 0.52 |
| Ni a | 0.1299 | 0.7562 | 0.1994 | 0.0058 | 0.0058 | 0.0126 | 0.0081 | 0.64 |
| Ni a | 0.5913 | 0.6943 | 0.2783 | 0.0058 | 0.0058 | 0.0127 | 0.0081 | 0.64 |
| Ni a | 0.6784 | 0.5401 | 0.1016 | 0.0056 | 0.0070 | 0.0074 | 0.0067 | 0.53 |
| Ni a | 0.0432 | 0.9126 | 0.3763 | 0.0055 | 0.0073 | 0.0075 | 0.0068 | 0.54 |
| Ni a | 0.6585 | 0.8059 | 0.1426 | 0.0033 | 0.0067 | 0.0077 | 0.0059 | 0.47 |
| Ni a | 0.6588 | 0.3058 | 0.1429 | 0.0033 | 0.0064 | 0.0099 | 0.0065 | 0.52 |
| Ni a | 0.5366 | 0.5963 | 0.3899 | 0.0060 | 0.0062 | 0.0216 | 0.0112 | 0.89 |
| Ni a | 0.1856 | 0.8540 | 0.0874 | 0.0062 | 0.0062 | 0.0197 | 0.0107 | 0.84 |
| Ni a | 0.3245 | 0.9950 | 0.8179 | 0.0050 | 0.0067 | 0.0070 | 0.0062 | 0.49 |
| Ni a | 0.8784 | 0.6857 | 0.7087 | 0.0050 | 0.0067 | 0.0069 | 0.0062 | 0.49 |
| Ni a | 0.3029 | 0.2622 | 0.8595 | 0.0033 | 0.0067 | 0.0076 | 0.0059 | 0.46 |
| Ni a | 0.3026 | 0.7620 | 0.8592 | 0.0033 | 0.0065 | 0.0098 | 0.0065 | 0.52 |
| Ni a | 0.3713 | 0.3688 | 0.7238 | 0.0058 | 0.0058 | 0.0127 | 0.0081 | 0.64 |
| Ni a | 0.8320 | 0.3115 | 0.8027 | 0.0058 | 0.0058 | 0.0127 | 0.0081 | 0.64 |
| Ni a | 0.9199 | 0.1473 | 0.6257 | 0.0055 | 0.0074 | 0.0075 | 0.0068 | 0.54 |
| Ni a | 0.2831 | 0.5305 | 0.9006 | 0.0053 | 0.0070 | 0.0071 | 0.0065 | 0.51 |
| Ni a | 0.8994 | 0.4174 | 0.6670 | 0.0033 | 0.0068 | 0.0079 | 0.0060 | 0.47 |
| Ni a | 0.8994 | 0.9174 | 0.6673 | 0.0033 | 0.0066 | 0.0099 | 0.0066 | 0.52 |
| Ni a | 0.7759 | 0.2165 | 0.9145 | 0.0060 | 0.0061 | 0.0175 | 0.0099 | 0.78 |
| Ni a | 0.4263 | 0.4632 | 0.6121 | 0.0060 | 0.0062 | 0.0216 | 0.0112 | 0.89 |
| In a | 0.6142 | 0.9551 | 0.2316 | 0.0053 | 0.0089 | 0.0091 | 0.0078 | 0.62 |
| In a | 0.1072 | 0.4953 | 0.2462 | 0.0053 | 0.0090 | 0.0092 | 0.0078 | 0.62 |
| In a | 0.9430 | 0.2936 | 0.5785 | 0.0086 | 0.0153 | 0.0266 | 0.0168 | 1.33 |
| In a | 0.9947 | 0.9458 | 0.4746 | 0.0158 | 0.0800 | 0.0878 | 0.0612 | 4.83 |
| In a | 0.0200 | 0.7650 | 0.4235 | 0.0086 | 0.0153 | 0.0266 | 0.0169 | 1.33 |
| In a | 0.2089 | 0.1630 | 0.0351 | 0.0133 | 0.0208 | 0.0926 | 0.0422 | 3.33 |
| In a | 0.7022 | 0.6813 | 0.0529 | 0.0099 | 0.0116 | 0.0404 | 0.0206 | 1.63 |
| In a | 0.5105 | 0.3171 | 0.4428 | 0.0193 | 0.0247 | 0.0466 | 0.0302 | 2.39 |
| In a | 0.8552 | 0.5695 | 0.7560 | 0.0053 | 0.0090 | 0.0092 | 0.0078 | 0.62 |
| In a | 0.3480 | 0.1102 | 0.7705 | 0.0053 | 0.0090 | 0.0091 | 0.0078 | 0.62 |
| In a | 0.4815 | 0.5288 | 0.5010 | 0.0522 | 0.0686 | 0.1041 | 0.0750 | 5.92 |
| In a | 0.2356 | 0.6593 | 0.0011 | 0.0161 | 0.0311 | 0.0780 | 0.0417 | 3.30 |
| In a | 0.2591 | 0.4082 | 0.9492 | 0.0092 | 0.0130 | 0.0168 | 0.0130 | 1.03 |
| In a | 0.9683 | 0.1115 | 0.5274 | 0.0157 | 0.0798 | 0.0877 | 0.0611 | 4.82 |
| In a | 0.4526 | 0.7417 | 0.5593 | 0.0193 | 0.0247 | 0.0465 | 0.0302 | 2.38 |
| In a | 0.7517 | 0.9493 | 0.9653 | 0.0169 | 0.0206 | 0.0291 | 0.0222 | 1.75 |

| T (K) | Mean U of Si | Mean U of Ni | Mean U of In |
| --- | --- | --- | --- |
| 0 | 0.0025 | 0.0019 | 0.0024 |
| 100 | 0.0033 | 0.0030 | 0.0099 |
| 200 | 0.0049 | 0.0051 | 0.0194 |
| 300 | 0.0068 | 0.0074 | 0.0289 |
| 400 | 0.0088 | 0.0097 | 0.0385 |
| 600 | 0.0129 | 0.0144 | 0.0576 |
| 900 | 0.0191 | 0.0215 | 0.0864 |

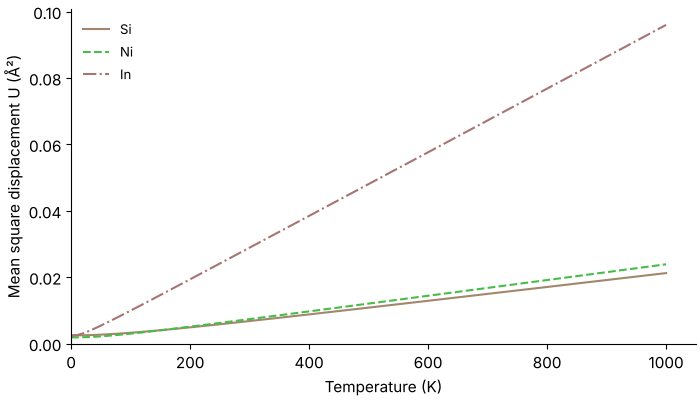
The harmonic mean square displacement along one direction in S3, averaged over directions and over each element's atoms. What remains at 0 K is zero-point motion.

#### The strongest X-ray line, worked through

For 2 0 1, d = 1.8843 Å, so 2θ = 48.26° and sin θ/λ = 0.2653 per Å. Each element's sum is over its atoms in the calculated cell of 64, and holds their phases and thermal factors.

| Element | f (electrons) | Sum, real part | Imaginary part |
| --- | --- | --- | --- |
| Si | 8.65 | −22.641 | 5.324 |
| Ni | 19.87 | −22.450 | 5.281 |
| In | 35.92 | −12.717 | 2.942 |

Adding f times each sum gives |F| = 1128.5 electrons. The line's strength is |F|² times the number of equivalent reflections, 2, times the Lorentz and polarisation factor (1 + cos²2θ)/(sin²θ·cos θ) = 9.5. Neutrons have the same form without the factor 1 + cos²2θ.

#### Lines

From 2θ = 3.1° to 70°, 253 distinct reflections reach 1% of the strongest for X-rays or for neutrons. These are the 150 strongest. Reflections that overlap are listed apart.

| h k l | d (Å) | 2θ (°) | Equivalents | X-ray F (electrons) | X-ray strength (strongest = 100) | Neutron F (fm) | Neutron strength (strongest = 100) |
| --- | --- | --- | --- | --- | --- | --- | --- |
| 0 0 2 | 27.4897 | 3.21 | 2 | 17.8 | 6.7 | 82.7 | 100.0 |
| 0 0 4 | 13.7448 | 6.43 | 2 | 27.4 | 3.9 | 101.2 | 37.5 |
| 0 0 5 | 10.9959 | 8.03 | 2 | 13.2 | 0.6 | 33.5 | 2.6 |
| 0 0 6 | 9.1632 | 9.64 | 2 | 58.3 | 7.9 | 28.0 | 1.3 |
| 0 0 10 | 5.4979 | 16.11 | 2 | 70.3 | 4.1 | 43.8 | 1.1 |
| 0 0 11 | 4.9981 | 17.73 | 2 | 75.7 | 3.9 | 40.4 | 0.8 |
| 0 1 1 | 4.7618 | 18.62 | 2 | 97.0 | 5.7 | 30.3 | 0.4 |
| 0 1 −1 | 4.7387 | 18.71 | 2 | 115.8 | 8.1 | 28.3 | 0.4 |
| 0 1 −3 | 4.5830 | 19.35 | 2 | 154.6 | 13.5 | 40.5 | 0.7 |
| 0 1 5 | 4.4202 | 20.07 | 2 | 120.8 | 7.6 | 33.4 | 0.4 |
| 0 1 −5 | 4.3301 | 20.49 | 2 | 77.8 | 3.0 | 35.9 | 0.5 |
| 0 1 6 | 4.2794 | 20.74 | 2 | 209.5 | 21.4 | 56.8 | 1.2 |
| 0 1 7 | 4.1278 | 21.51 | 2 | 183.8 | 15.3 | 50.1 | 0.8 |
| 0 1 8 | 3.9703 | 22.37 | 2 | 115.1 | 5.5 | 34.0 | 0.4 |
| 1 0 −1 | 3.7491 | 23.71 | 2 | 118.9 | 5.2 | 32.9 | 0.3 |
| 1 0 2 | 3.7488 | 23.72 | 2 | 116.9 | 5.0 | 32.3 | 0.3 |
| 1 0 −2 | 3.7148 | 23.94 | 2 | 160.1 | 9.3 | 59.6 | 1.0 |
| 1 0 3 | 3.7143 | 23.94 | 2 | 161.6 | 9.5 | 60.4 | 1.0 |
| 1 0 −3 | 3.6650 | 24.27 | 2 | 93.7 | 3.1 | 37.0 | 0.4 |
| 1 0 4 | 3.6644 | 24.27 | 2 | 92.1 | 3.0 | 36.1 | 0.3 |
| 0 1 10 | 3.6535 | 24.34 | 2 | 128.3 | 5.8 | 53.7 | 0.8 |
| 1 0 −6 | 3.4429 | 25.86 | 2 | 127.7 | 5.0 | 75.1 | 1.3 |
| 1 0 7 | 3.4419 | 25.86 | 2 | 129.5 | 5.2 | 75.9 | 1.4 |
| 0 1 12 | 3.3512 | 26.58 | 2 | 247.7 | 17.8 | 14.2 | 0.0 |
| 1 0 −8 | 3.2568 | 27.36 | 2 | 118.3 | 3.8 | 87.2 | 1.6 |
| 1 0 9 | 3.2557 | 27.37 | 2 | 117.2 | 3.8 | 87.1 | 1.6 |
| 0 1 14 | 3.0742 | 29.02 | 2 | 267.8 | 17.3 | 25.8 | 0.1 |
| 0 1 −14 | 2.9902 | 29.86 | 2 | 118.3 | 3.2 | 21.2 | 0.1 |
| 1 1 1 | 2.9574 | 30.20 | 2 | 118.3 | 3.1 | 15.1 | 0.0 |
| 1 −1 0 | 2.9565 | 30.20 | 2 | 122.0 | 3.3 | 15.7 | 0.0 |
| 1 1 2 | 2.9515 | 30.26 | 2 | 112.5 | 2.8 | 33.1 | 0.2 |
| 1 1 −1 | 2.9434 | 30.34 | 2 | 280.4 | 17.2 | 17.1 | 0.1 |
| 1 −1 2 | 2.9424 | 30.35 | 2 | 289.8 | 18.4 | 17.9 | 0.1 |
| 1 1 3 | 2.9374 | 30.41 | 2 | 145.3 | 4.6 | 25.6 | 0.1 |
| −1 1 2 | 2.9368 | 30.41 | 2 | 153.3 | 5.1 | 27.1 | 0.1 |
| 1 1 −2 | 2.9240 | 30.55 | 2 | 388.8 | 32.6 | 36.6 | 0.2 |
| 1 −1 3 | 2.9230 | 30.56 | 2 | 379.7 | 31.1 | 35.7 | 0.2 |
| 1 1 4 | 2.9151 | 30.64 | 2 | 501.1 | 53.8 | 105.9 | 1.9 |
| −1 1 3 | 2.9146 | 30.65 | 2 | 501.6 | 53.9 | 105.9 | 1.9 |
| 0 0 19 | 2.8936 | 30.88 | 2 | 141.9 | 4.2 | 76.0 | 1.0 |
| 0 1 −15 | 2.8671 | 31.17 | 2 | 193.5 | 7.7 | 32.9 | 0.2 |
| 1 1 −4 | 2.8628 | 31.22 | 2 | 224.9 | 10.4 | 23.3 | 0.1 |
| 1 0 −12 | 2.8624 | 31.22 | 2 | 155.4 | 5.0 | 4.6 | 0.0 |
| 1 −1 5 | 2.8617 | 31.23 | 2 | 220.4 | 10.0 | 23.0 | 0.1 |
| 1 0 13 | 2.8613 | 31.24 | 2 | 158.4 | 5.2 | 4.7 | 0.0 |
| 0 1 16 | 2.8258 | 31.64 | 2 | 437.1 | 38.2 | 13.4 | 0.0 |
| 1 1 −5 | 2.8224 | 31.68 | 2 | 136.9 | 3.7 | 7.2 | 0.0 |
| 1 −1 6 | 2.8212 | 31.69 | 2 | 142.3 | 4.0 | 7.5 | 0.0 |
| 1 1 −6 | 2.7766 | 32.21 | 2 | 306.1 | 18.0 | 2.0 | 0.0 |
| 1 −1 7 | 2.7753 | 32.23 | 2 | 299.8 | 17.3 | 2.2 | 0.0 |
| 1 1 8 | 2.7589 | 32.43 | 2 | 149.7 | 4.3 | 16.8 | 0.0 |
| −1 1 7 | 2.7587 | 32.43 | 2 | 147.2 | 4.1 | 16.5 | 0.0 |
| 0 1 −16 | 2.7511 | 32.52 | 2 | 170.3 | 5.5 | 31.4 | 0.2 |
| 1 1 −8 | 2.6720 | 33.51 | 2 | 130.3 | 3.0 | 29.4 | 0.1 |
| 1 −1 9 | 2.6708 | 33.53 | 2 | 128.4 | 2.9 | 28.4 | 0.1 |
| −1 1 9 | 2.6518 | 33.77 | 2 | 363.6 | 23.0 | 70.7 | 0.7 |
| 1 1 10 | 2.6518 | 33.77 | 2 | 358.6 | 22.4 | 69.9 | 0.7 |
| 0 0 21 | 2.6181 | 34.22 | 2 | 647.2 | 70.7 | 200.3 | 5.6 |
| 0 1 18 | 2.6056 | 34.39 | 2 | 198.8 | 6.6 | 54.9 | 0.4 |
| 1 0 −15 | 2.5834 | 34.70 | 2 | 151.4 | 3.8 | 18.2 | 0.0 |
| 1 0 16 | 2.5824 | 34.71 | 2 | 155.0 | 3.9 | 18.3 | 0.0 |
| 1 1 −11 | 2.4957 | 35.96 | 2 | 306.8 | 14.3 | 29.6 | 0.1 |
| 1 −1 12 | 2.4946 | 35.97 | 2 | 308.8 | 14.4 | 29.8 | 0.1 |
| 1 0 −17 | 2.4136 | 37.22 | 2 | 327.6 | 15.1 | 55.2 | 0.4 |
| 1 0 18 | 2.4127 | 37.24 | 2 | 338.5 | 16.1 | 57.2 | 0.4 |
| 0 1 20 | 2.4111 | 37.26 | 2 | 201.0 | 5.7 | 38.2 | 0.2 |
| 0 1 −20 | 2.3529 | 38.22 | 2 | 380.5 | 19.2 | 27.4 | 0.1 |
| 0 2 −4 | 2.3378 | 38.48 | 2 | 265.3 | 9.2 | 17.7 | 0.0 |
| 1 0 −18 | 2.3340 | 38.54 | 2 | 402.9 | 21.1 | 57.5 | 0.4 |
| 1 0 19 | 2.3331 | 38.56 | 2 | 393.8 | 20.2 | 56.0 | 0.4 |
| 0 2 7 | 2.2993 | 39.15 | 2 | 421.9 | 22.4 | 83.2 | 0.8 |
| 0 2 −6 | 2.2915 | 39.29 | 2 | 233.4 | 6.8 | 31.2 | 0.1 |
| 0 1 22 | 2.2396 | 40.23 | 2 | 253.3 | 7.6 | 35.7 | 0.1 |
| 0 2 −8 | 2.2329 | 40.36 | 2 | 494.1 | 28.7 | 60.9 | 0.4 |
| 0 1 −22 | 2.1882 | 41.22 | 2 | 245.8 | 6.8 | 24.0 | 0.1 |
| 1 0 −20 | 2.1855 | 41.28 | 2 | 200.3 | 4.5 | 27.5 | 0.1 |
| 1 0 21 | 2.1847 | 41.29 | 2 | 197.0 | 4.3 | 27.2 | 0.1 |
| 1 1 −17 | 2.1350 | 42.30 | 2 | 487.5 | 25.1 | 152.9 | 2.2 |
| 1 −1 18 | 2.1341 | 42.32 | 2 | 484.4 | 24.8 | 152.3 | 2.2 |
| 1 0 −21 | 2.1164 | 42.69 | 2 | 190.6 | 3.8 | 55.7 | 0.3 |
| 1 0 22 | 2.1157 | 42.70 | 2 | 197.6 | 4.0 | 57.4 | 0.3 |
| −1 1 18 | 2.1148 | 42.72 | 2 | 242.8 | 6.1 | 46.4 | 0.2 |
| 1 1 19 | 2.1144 | 42.73 | 2 | 247.2 | 6.3 | 47.1 | 0.2 |
| 0 2 −12 | 2.0908 | 43.24 | 2 | 258.1 | 6.7 | 83.8 | 0.6 |
| 1 0 −22 | 2.0506 | 44.13 | 2 | 464.3 | 20.7 | 131.0 | 1.5 |
| 1 0 23 | 2.0499 | 44.14 | 2 | 455.6 | 19.9 | 128.6 | 1.5 |
| 0 1 −24 | 2.0425 | 44.31 | 2 | 406.4 | 15.7 | 51.9 | 0.2 |
| 0 2 −14 | 2.0128 | 45.00 | 2 | 773.7 | 55.1 | 280.7 | 6.7 |
| 1 0 −23 | 1.9880 | 45.59 | 2 | 661.9 | 39.1 | 237.4 | 4.7 |
| 1 0 24 | 1.9873 | 45.61 | 2 | 667.4 | 39.8 | 239.9 | 4.8 |
| 0 2 −15 | 1.9732 | 45.96 | 2 | 262.3 | 6.0 | 104.0 | 0.9 |
| 1 2 −5 | 1.9663 | 46.13 | 2 | 313.2 | 8.5 | 131.5 | 1.4 |
| 1 −2 6 | 1.9656 | 46.14 | 2 | 312.8 | 8.5 | 130.9 | 1.4 |
| 0 1 26 | 1.9536 | 46.45 | 2 | 313.3 | 8.4 | 83.2 | 0.6 |
| 1 2 −6 | 1.9498 | 46.54 | 2 | 228.9 | 4.5 | 104.4 | 0.9 |
| 1 −2 7 | 1.9491 | 46.56 | 2 | 235.6 | 4.7 | 107.2 | 0.9 |
| 0 2 17 | 1.9454 | 46.65 | 2 | 464.7 | 18.3 | 169.9 | 2.3 |
| 1 2 9 | 1.9369 | 46.87 | 2 | 444.1 | 16.5 | 197.5 | 3.1 |
| −1 2 8 | 1.9366 | 46.88 | 2 | 445.7 | 16.7 | 198.7 | 3.1 |
| 1 2 −7 | 1.9313 | 47.01 | 2 | 190.5 | 3.0 | 120.2 | 1.1 |
| 1 −2 8 | 1.9306 | 47.03 | 2 | 185.3 | 2.9 | 118.1 | 1.1 |
| 1 0 −24 | 1.9285 | 47.09 | 2 | 208.9 | 3.6 | 105.9 | 0.9 |
| 1 0 25 | 1.9278 | 47.10 | 2 | 199.2 | 3.3 | 102.1 | 0.8 |
| 1 2 10 | 1.9171 | 47.38 | 2 | 645.3 | 34.1 | 220.5 | 3.8 |
| −1 2 9 | 1.9169 | 47.39 | 2 | 631.9 | 32.7 | 215.8 | 3.6 |
| 0 2 18 | 1.9056 | 47.69 | 2 | 222.0 | 4.0 | 85.1 | 0.6 |
| 1 2 11 | 1.8956 | 47.95 | 2 | 548.6 | 24.0 | 209.3 | 3.3 |
| −1 2 10 | 1.8955 | 47.96 | 2 | 559.4 | 24.9 | 213.3 | 3.5 |
| 0 1 27 | 1.8920 | 48.05 | 2 | 449.0 | 16.0 | 125.2 | 1.2 |
| 2 0 1 | 1.8843 | 48.26 | 2 | 1128.5 | 100.0 | 387.1 | 11.3 |
| 1 2 −10 | 1.8658 | 48.77 | 2 | 194.9 | 2.9 | 137.1 | 1.4 |
| 1 −2 11 | 1.8651 | 48.79 | 2 | 196.5 | 3.0 | 139.0 | 1.4 |
| 1 2 13 | 1.8485 | 49.25 | 2 | 187.2 | 2.6 | 57.7 | 0.2 |
| −1 2 12 | 1.8484 | 49.26 | 2 | 189.0 | 2.7 | 58.0 | 0.2 |
| 1 2 −11 | 1.8413 | 49.46 | 2 | 197.7 | 2.9 | 113.7 | 0.9 |
| 1 −2 12 | 1.8406 | 49.48 | 2 | 194.8 | 2.8 | 111.1 | 0.9 |
| 0 1 28 | 1.8339 | 49.67 | 2 | 205.2 | 3.1 | 75.8 | 0.4 |
| 1 2 −12 | 1.8157 | 50.20 | 2 | 229.6 | 3.8 | 110.7 | 0.9 |
| 1 −2 13 | 1.8150 | 50.22 | 2 | 232.2 | 3.9 | 111.4 | 0.9 |
| 0 1 −30 | 1.6947 | 54.07 | 2 | 211.7 | 2.7 | 8.9 | 0.0 |
| −2 1 15 | 1.5678 | 58.85 | 2 | 284.0 | 4.0 | 5.8 | 0.0 |
| 2 1 17 | 1.5676 | 58.86 | 2 | 284.8 | 4.1 | 5.5 | 0.0 |
| 0 3 8 | 1.5582 | 59.26 | 2 | 327.2 | 5.3 | 63.3 | 0.2 |
| 2 0 −20 | 1.5297 | 60.47 | 2 | 477.0 | 10.7 | 189.7 | 1.9 |
| 2 0 22 | 1.5291 | 60.50 | 2 | 473.1 | 10.5 | 188.7 | 1.9 |
| 0 0 36 | 1.5272 | 60.58 | 2 | 263.9 | 3.3 | 62.5 | 0.2 |
| 1 0 −33 | 1.5049 | 61.58 | 2 | 248.1 | 2.8 | 7.6 | 0.0 |
| 1 0 34 | 1.5045 | 61.60 | 2 | 246.9 | 2.8 | 7.3 | 0.0 |
| 2 2 8 | 1.4576 | 63.81 | 2 | 309.7 | 4.0 | 76.4 | 0.3 |
| −2 2 6 | 1.4573 | 63.82 | 2 | 304.6 | 3.9 | 75.7 | 0.3 |
| 1 3 −4 | 1.4498 | 64.19 | 2 | 273.7 | 3.1 | 55.1 | 0.1 |
| 1 −3 5 | 1.4494 | 64.21 | 2 | 274.5 | 3.1 | 55.3 | 0.1 |
| 2 2 −7 | 1.4404 | 64.66 | 2 | 343.1 | 4.8 | 52.8 | 0.1 |
| 2 −2 9 | 1.4398 | 64.69 | 2 | 348.5 | 4.9 | 53.6 | 0.1 |
| 1 2 −26 | 1.4287 | 65.25 | 2 | 364.9 | 5.3 | 68.7 | 0.2 |
| 1 −2 27 | 1.4282 | 65.28 | 2 | 360.6 | 5.2 | 67.9 | 0.2 |
| 0 2 32 | 1.4129 | 66.08 | 2 | 342.3 | 4.5 | 138.0 | 0.9 |
| 1 3 −10 | 1.4011 | 66.70 | 2 | 300.9 | 3.4 | 40.4 | 0.1 |
| 1 −3 11 | 1.4007 | 66.73 | 2 | 297.0 | 3.4 | 40.0 | 0.1 |
| 2 1 −23 | 1.3853 | 67.57 | 2 | 286.8 | 3.0 | 44.9 | 0.1 |
| −1 2 29 | 1.3847 | 67.60 | 2 | 329.7 | 4.0 | 109.9 | 0.5 |
| 2 −1 25 | 1.3846 | 67.60 | 2 | 293.4 | 3.2 | 45.6 | 0.1 |
| 1 2 30 | 1.3846 | 67.60 | 2 | 327.1 | 4.0 | 108.9 | 0.5 |
| 2 2 −13 | 1.3759 | 68.09 | 2 | 620.4 | 14.0 | 271.4 | 3.3 |
| 2 −2 15 | 1.3753 | 68.12 | 2 | 607.9 | 13.4 | 267.7 | 3.2 |
| −1 2 30 | 1.3597 | 69.02 | 2 | 355.0 | 4.5 | 108.7 | 0.5 |
| 1 2 31 | 1.3595 | 69.03 | 2 | 360.7 | 4.6 | 110.6 | 0.5 |
| 0 2 34 | 1.3561 | 69.22 | 2 | 281.8 | 2.8 | 177.7 | 1.4 |
| 2 2 18 | 1.3535 | 69.38 | 2 | 345.8 | 4.2 | 159.0 | 1.1 |
| −2 2 16 | 1.3535 | 69.38 | 2 | 353.1 | 4.4 | 161.5 | 1.1 |

### Limits

As a test, six supercells were drawn from the harmonic phonons' own distribution of displacements, with zero-point motion. This is the rms force that the harmonic constants miss in them, as a share of the whole, at the first of 100, 300 and 600 K where it passes 40%. The test's supercell is smaller than the phonons', and has harmonic constants of its own. A large share need not shift an element's mean frequency much.

| T (K) | All atoms of S3 | Si | Ni | In |
| --- | --- | --- | --- | --- |
| 600 | 49% | 37% | 37% | 74% |

Texture, absorption, anomalous scattering and diffuse scattering are left out. Neutrons are strongly absorbed by natural In, and that absorption is left out. With the force constants interpolated between the supercell's own wave vectors, S3 has imaginary modes down to 0.52i THz, which are left out of any sum that meets them. At q = (1/2, 1/2, 0) in the conventional cell's reciprocal axes, interpolation gives 0.52i THz, and a supercell that holds that wave vector gives 0.53i THz. So the structure may distort when cold, and values that hang on the lowest modes are unsure. In S3 49% of the rms force at 600 K isn't harmonic, so its values at that temperature and above are rough. No separate long-range electric term is added to the phonons, so the splitting of longitudinal from transverse optical modes is missing at Γ and rough near it.

DFT did not finish relaxing S3, so its peaks' angles, and their shifts in the learned potential's cell, are for a cell that isn't at DFT's minimum.

## Local structure and the atoms' vibrations of polymorph S3

The phonons here are calculated in the learned interatomic potential that was used for the structure search.

Total scattering and X-ray absorption fine structure see distances between atoms, blurred by vibration. Neighbours tend to move together, so the blur is less than their separate motions would give. For two atoms joined by the unit vector d, the mean square relative displacement is σ² = d·U₁·d + d·U₂·d − 2⟨(d·u₁)(d·u₂)⟩, where U is an atom's own mean square displacement and the last term is summed over all the phonons with their phases.

### Polymorph S3

The phonons are the learned potential's, from a supercell of 3392 atoms and a mesh of 16×14×2 wave vectors. Distances are those of its static structure, with no thermal expansion.

#### Near contacts

Each row is a set of contacts that symmetry makes equal, in the first shell of its two elements. Two elements are listed if their shortest distance is within 1.25 times the larger of their nearest-neighbour distances. A shell ends at the widest gap in their distances that begins within 1.35 times the shortest. σ² is in Å². The last column is the share of the two atoms' separate motion at 300 K that their moving together removes.

| Pair | Length (Å) | In the primitive cell | σ² at 20 K | σ² at 100 K | σ² at 200 K | σ² at 300 K | σ² at 450 K | σ² at 600 K | Correlation |
| --- | --- | --- | --- | --- | --- | --- | --- | --- | --- |
| Si–Si | 2.581 | 2 | 0.0039 | 0.0042 | 0.0054 | 0.0070 | 0.0097 | 0.0126 | 43% |
| Si–Si | 2.581 | 2 | 0.0039 | 0.0042 | 0.0054 | 0.0070 | 0.0097 | 0.0126 | 43% |
| Si–Si | 2.581 | 2 | 0.0039 | 0.0042 | 0.0054 | 0.0070 | 0.0097 | 0.0126 | 43% |
| Si–Si | 2.582 | 2 | 0.0039 | 0.0042 | 0.0054 | 0.0070 | 0.0098 | 0.0126 | 43% |
| Si–Si | 2.587 | 2 | 0.0039 | 0.0043 | 0.0056 | 0.0074 | 0.0103 | 0.0134 | 45% |
| Si–Si | 2.590 | 1 | 0.0039 | 0.0043 | 0.0056 | 0.0073 | 0.0102 | 0.0132 | 45% |
| Si–Si | 2.591 | 1 | 0.0039 | 0.0043 | 0.0056 | 0.0073 | 0.0102 | 0.0132 | 45% |
| Si–Si | 2.598 | 2 | 0.0040 | 0.0044 | 0.0057 | 0.0075 | 0.0105 | 0.0136 | 45% |
| Si–Si | 2.598 | 2 | 0.0040 | 0.0044 | 0.0057 | 0.0075 | 0.0105 | 0.0136 | 45% |
| Si–Si | 2.711 | 1 | 0.0047 | 0.0054 | 0.0076 | 0.0103 | 0.0147 | 0.0193 | 23% |
| Si–Si | 2.712 | 1 | 0.0048 | 0.0055 | 0.0076 | 0.0104 | 0.0148 | 0.0193 | 24% |
| Si–Si | 2.714 | 1 | 0.0048 | 0.0055 | 0.0077 | 0.0105 | 0.0149 | 0.0195 | 23% |
| Si–Si | 2.714 | 1 | 0.0048 | 0.0055 | 0.0077 | 0.0105 | 0.0149 | 0.0195 | 23% |
| Si–Si | 2.744 | 1 | 0.0045 | 0.0050 | 0.0068 | 0.0091 | 0.0128 | 0.0168 | 41% |
| Si–Si | 2.744 | 1 | 0.0045 | 0.0050 | 0.0068 | 0.0091 | 0.0128 | 0.0168 | 41% |
| Si–Si | 2.745 | 1 | 0.0045 | 0.0050 | 0.0068 | 0.0091 | 0.0129 | 0.0168 | 40% |
| Si–Si | 2.745 | 1 | 0.0045 | 0.0050 | 0.0068 | 0.0091 | 0.0129 | 0.0169 | 41% |
| Si–Si | 2.764 | 1 | 0.0046 | 0.0052 | 0.0072 | 0.0097 | 0.0137 | 0.0179 | 42% |
| Si–Si | 2.768 | 1 | 0.0046 | 0.0052 | 0.0072 | 0.0097 | 0.0138 | 0.0180 | 41% |
| Si–Si | 2.778 | 1 | 0.0047 | 0.0054 | 0.0075 | 0.0102 | 0.0146 | 0.0190 | 41% |
| Si–Si | 2.778 | 1 | 0.0047 | 0.0054 | 0.0075 | 0.0102 | 0.0146 | 0.0190 | 41% |
| Si–Si | 2.841 | 1 | 0.0067 | 0.0092 | 0.0147 | 0.0210 | 0.0307 | 0.0406 | 7% |
| Si–Si | 2.842 | 1 | 0.0067 | 0.0091 | 0.0147 | 0.0209 | 0.0305 | 0.0403 | 7% |
| Si–Si | 2.845 | 1 | 0.0066 | 0.0090 | 0.0144 | 0.0205 | 0.0300 | 0.0396 | 7% |
| Si–Si | 2.845 | 1 | 0.0066 | 0.0090 | 0.0144 | 0.0205 | 0.0300 | 0.0396 | 7% |
| Si–Ni | 2.288 | 1 | 0.0028 | 0.0030 | 0.0037 | 0.0048 | 0.0067 | 0.0086 | 58% |
| Si–Ni | 2.288 | 1 | 0.0028 | 0.0030 | 0.0037 | 0.0048 | 0.0067 | 0.0086 | 58% |
| Si–Ni | 2.289 | 1 | 0.0028 | 0.0030 | 0.0037 | 0.0048 | 0.0067 | 0.0087 | 58% |
| Si–Ni | 2.289 | 1 | 0.0028 | 0.0030 | 0.0037 | 0.0048 | 0.0067 | 0.0087 | 58% |
| Si–Ni | 2.296 | 1 | 0.0029 | 0.0031 | 0.0040 | 0.0052 | 0.0072 | 0.0093 | 63% |
| Si–Ni | 2.297 | 1 | 0.0029 | 0.0031 | 0.0040 | 0.0052 | 0.0072 | 0.0093 | 63% |
| Si–Ni | 2.297 | 1 | 0.0028 | 0.0030 | 0.0039 | 0.0050 | 0.0070 | 0.0090 | 61% |
| Si–Ni | 2.302 | 1 | 0.0029 | 0.0031 | 0.0040 | 0.0052 | 0.0073 | 0.0095 | 62% |
| Si–Ni | 2.315 | 2 | 0.0029 | 0.0031 | 0.0041 | 0.0053 | 0.0074 | 0.0097 | 51% |
| Si–Ni | 2.315 | 2 | 0.0029 | 0.0031 | 0.0041 | 0.0053 | 0.0074 | 0.0096 | 50% |
| Si–Ni | 2.315 | 2 | 0.0029 | 0.0031 | 0.0041 | 0.0053 | 0.0074 | 0.0096 | 50% |
| Si–Ni | 2.315 | 2 | 0.0029 | 0.0031 | 0.0041 | 0.0053 | 0.0074 | 0.0097 | 51% |
| Si–Ni | 2.322 | 1 | 0.0028 | 0.0031 | 0.0039 | 0.0051 | 0.0071 | 0.0092 | 51% |
| Si–Ni | 2.323 | 1 | 0.0028 | 0.0031 | 0.0039 | 0.0051 | 0.0071 | 0.0092 | 51% |
| Si–Ni | 2.324 | 2 | 0.0029 | 0.0032 | 0.0041 | 0.0054 | 0.0076 | 0.0098 | 50% |
| Si–Ni | 2.324 | 2 | 0.0029 | 0.0032 | 0.0041 | 0.0054 | 0.0076 | 0.0098 | 50% |
| Si–Ni | 2.326 | 2 | 0.0029 | 0.0032 | 0.0042 | 0.0055 | 0.0077 | 0.0100 | 50% |
| Si–Ni | 2.326 | 2 | 0.0029 | 0.0032 | 0.0042 | 0.0055 | 0.0077 | 0.0100 | 50% |
| Si–Ni | 2.328 | 2 | 0.0030 | 0.0033 | 0.0044 | 0.0058 | 0.0081 | 0.0106 | 54% |
| Si–Ni | 2.328 | 1 | 0.0029 | 0.0031 | 0.0040 | 0.0052 | 0.0072 | 0.0093 | 50% |
| Si–Ni | 2.328 | 2 | 0.0030 | 0.0033 | 0.0044 | 0.0058 | 0.0082 | 0.0106 | 54% |
| Si–Ni | 2.329 | 2 | 0.0031 | 0.0034 | 0.0044 | 0.0058 | 0.0082 | 0.0106 | 54% |
| Si–Ni | 2.329 | 2 | 0.0031 | 0.0034 | 0.0044 | 0.0058 | 0.0082 | 0.0107 | 59% |
| Si–Ni | 2.329 | 2 | 0.0031 | 0.0034 | 0.0044 | 0.0058 | 0.0082 | 0.0107 | 54% |
| Si–Ni | 2.329 | 2 | 0.0031 | 0.0034 | 0.0044 | 0.0058 | 0.0082 | 0.0107 | 59% |
| Si–Ni | 2.332 | 1 | 0.0029 | 0.0031 | 0.0039 | 0.0051 | 0.0071 | 0.0092 | 49% |
| Si–Ni | 2.334 | 2 | 0.0031 | 0.0034 | 0.0045 | 0.0059 | 0.0083 | 0.0107 | 58% |
| Si–Ni | 2.336 | 1 | 0.0031 | 0.0033 | 0.0044 | 0.0058 | 0.0081 | 0.0105 | 56% |
| Si–Ni | 2.336 | 2 | 0.0031 | 0.0034 | 0.0045 | 0.0060 | 0.0084 | 0.0109 | 57% |
| Si–Ni | 2.336 | 1 | 0.0031 | 0.0033 | 0.0044 | 0.0058 | 0.0081 | 0.0105 | 56% |
| Si–Ni | 2.338 | 1 | 0.0031 | 0.0033 | 0.0044 | 0.0057 | 0.0081 | 0.0105 | 56% |
| Si–Ni | 2.340 | 1 | 0.0031 | 0.0034 | 0.0044 | 0.0058 | 0.0082 | 0.0107 | 55% |
| Si–Ni | 2.341 | 1 | 0.0031 | 0.0034 | 0.0044 | 0.0058 | 0.0082 | 0.0106 | 57% |
| Si–Ni | 2.341 | 1 | 0.0031 | 0.0034 | 0.0044 | 0.0058 | 0.0082 | 0.0106 | 57% |
| Si–Ni | 2.344 | 1 | 0.0031 | 0.0034 | 0.0044 | 0.0059 | 0.0082 | 0.0107 | 56% |
| Si–Ni | 2.349 | 1 | 0.0031 | 0.0034 | 0.0045 | 0.0060 | 0.0085 | 0.0110 | 55% |
| Si–Ni | 2.352 | 2 | 0.0033 | 0.0037 | 0.0052 | 0.0070 | 0.0099 | 0.0129 | 52% |
| Si–Ni | 2.352 | 1 | 0.0029 | 0.0032 | 0.0041 | 0.0054 | 0.0075 | 0.0098 | 44% |
| Si–Ni | 2.352 | 2 | 0.0033 | 0.0037 | 0.0052 | 0.0070 | 0.0099 | 0.0129 | 52% |
| Si–Ni | 2.352 | 1 | 0.0029 | 0.0032 | 0.0041 | 0.0054 | 0.0075 | 0.0098 | 44% |
| Si–Ni | 2.354 | 2 | 0.0033 | 0.0038 | 0.0052 | 0.0070 | 0.0100 | 0.0131 | 51% |
| Si–Ni | 2.354 | 1 | 0.0029 | 0.0032 | 0.0041 | 0.0054 | 0.0076 | 0.0099 | 44% |
| Si–Ni | 2.354 | 2 | 0.0033 | 0.0038 | 0.0052 | 0.0070 | 0.0100 | 0.0131 | 51% |
| Si–Ni | 2.354 | 1 | 0.0029 | 0.0032 | 0.0041 | 0.0054 | 0.0076 | 0.0098 | 44% |
| Si–Ni | 2.359 | 2 | 0.0032 | 0.0036 | 0.0049 | 0.0066 | 0.0094 | 0.0122 | 52% |
| Si–Ni | 2.361 | 1 | 0.0033 | 0.0038 | 0.0052 | 0.0070 | 0.0099 | 0.0130 | 52% |
| Si–Ni | 2.361 | 1 | 0.0033 | 0.0038 | 0.0052 | 0.0070 | 0.0099 | 0.0130 | 52% |
| Si–Ni | 2.362 | 2 | 0.0033 | 0.0038 | 0.0052 | 0.0070 | 0.0099 | 0.0130 | 51% |
| Si–Ni | 2.362 | 1 | 0.0033 | 0.0038 | 0.0052 | 0.0070 | 0.0100 | 0.0130 | 52% |
| Si–Ni | 2.362 | 1 | 0.0033 | 0.0038 | 0.0052 | 0.0070 | 0.0100 | 0.0130 | 52% |
| Si–Ni | 2.363 | 2 | 0.0033 | 0.0036 | 0.0048 | 0.0064 | 0.0090 | 0.0117 | 50% |
| Si–Ni | 2.363 | 2 | 0.0033 | 0.0036 | 0.0048 | 0.0064 | 0.0090 | 0.0117 | 50% |
| Si–Ni | 2.363 | 2 | 0.0033 | 0.0036 | 0.0048 | 0.0064 | 0.0090 | 0.0117 | 50% |
| Si–Ni | 2.363 | 2 | 0.0033 | 0.0036 | 0.0048 | 0.0064 | 0.0090 | 0.0117 | 50% |
| Si–Ni | 2.365 | 2 | 0.0033 | 0.0038 | 0.0053 | 0.0072 | 0.0103 | 0.0134 | 49% |
| Si–Ni | 2.365 | 2 | 0.0033 | 0.0038 | 0.0053 | 0.0072 | 0.0103 | 0.0134 | 49% |
| Si–Ni | 2.365 | 2 | 0.0033 | 0.0038 | 0.0053 | 0.0072 | 0.0103 | 0.0134 | 49% |
| Si–Ni | 2.365 | 2 | 0.0033 | 0.0038 | 0.0053 | 0.0072 | 0.0102 | 0.0134 | 49% |
| Si–Ni | 2.404 | 1 | 0.0032 | 0.0036 | 0.0050 | 0.0067 | 0.0095 | 0.0124 | 32% |
| Si–Ni | 2.404 | 1 | 0.0032 | 0.0036 | 0.0050 | 0.0067 | 0.0095 | 0.0124 | 32% |
| Si–Ni | 2.406 | 1 | 0.0032 | 0.0037 | 0.0050 | 0.0067 | 0.0096 | 0.0125 | 32% |
| Si–Ni | 2.406 | 1 | 0.0032 | 0.0037 | 0.0050 | 0.0067 | 0.0096 | 0.0125 | 31% |
| Si–Ni | 2.407 | 2 | 0.0034 | 0.0040 | 0.0057 | 0.0077 | 0.0110 | 0.0144 | 41% |
| Si–Ni | 2.409 | 2 | 0.0034 | 0.0040 | 0.0056 | 0.0076 | 0.0108 | 0.0141 | 41% |
| Si–Ni | 2.410 | 1 | 0.0033 | 0.0037 | 0.0051 | 0.0069 | 0.0098 | 0.0128 | 40% |
| Si–Ni | 2.413 | 2 | 0.0034 | 0.0041 | 0.0058 | 0.0080 | 0.0114 | 0.0149 | 40% |
| Si–Ni | 2.413 | 1 | 0.0033 | 0.0038 | 0.0052 | 0.0069 | 0.0098 | 0.0128 | 40% |
| Si–Ni | 2.413 | 2 | 0.0034 | 0.0041 | 0.0058 | 0.0080 | 0.0114 | 0.0149 | 40% |
| Si–Ni | 2.414 | 1 | 0.0033 | 0.0038 | 0.0052 | 0.0070 | 0.0099 | 0.0129 | 40% |
| Si–Ni | 2.414 | 1 | 0.0033 | 0.0038 | 0.0052 | 0.0070 | 0.0099 | 0.0129 | 40% |
| Si–Ni | 2.422 | 1 | 0.0033 | 0.0038 | 0.0053 | 0.0071 | 0.0101 | 0.0132 | 30% |
| Si–Ni | 2.424 | 1 | 0.0033 | 0.0038 | 0.0054 | 0.0073 | 0.0104 | 0.0136 | 30% |
| Si–Ni | 2.429 | 1 | 0.0034 | 0.0039 | 0.0055 | 0.0074 | 0.0105 | 0.0138 | 39% |
| Si–Ni | 2.429 | 1 | 0.0034 | 0.0039 | 0.0055 | 0.0074 | 0.0105 | 0.0138 | 39% |
| Si–Ni | 2.433 | 1 | 0.0033 | 0.0039 | 0.0056 | 0.0076 | 0.0108 | 0.0141 | 28% |
| Si–Ni | 2.433 | 1 | 0.0033 | 0.0039 | 0.0056 | 0.0076 | 0.0108 | 0.0141 | 28% |
| Si–Ni | 2.438 | 1 | 0.0035 | 0.0040 | 0.0056 | 0.0076 | 0.0108 | 0.0141 | 37% |
| Si–Ni | 2.441 | 2 | 0.0036 | 0.0042 | 0.0060 | 0.0083 | 0.0118 | 0.0155 | 36% |
| Si–Ni | 2.441 | 2 | 0.0036 | 0.0042 | 0.0060 | 0.0083 | 0.0119 | 0.0155 | 36% |
| Si–Ni | 2.441 | 2 | 0.0036 | 0.0042 | 0.0060 | 0.0083 | 0.0118 | 0.0155 | 36% |
| Si–Ni | 2.442 | 2 | 0.0036 | 0.0042 | 0.0061 | 0.0083 | 0.0119 | 0.0156 | 36% |
| Si–Ni | 2.444 | 1 | 0.0035 | 0.0041 | 0.0057 | 0.0078 | 0.0111 | 0.0146 | 35% |
| Si–Ni | 2.455 | 1 | 0.0035 | 0.0042 | 0.0061 | 0.0084 | 0.0121 | 0.0158 | 25% |
| Si–Ni | 2.455 | 1 | 0.0036 | 0.0045 | 0.0066 | 0.0091 | 0.0130 | 0.0171 | 30% |
| Si–Ni | 2.455 | 1 | 0.0035 | 0.0042 | 0.0062 | 0.0084 | 0.0121 | 0.0159 | 25% |
| Si–Ni | 2.456 | 1 | 0.0035 | 0.0042 | 0.0061 | 0.0084 | 0.0121 | 0.0158 | 25% |
| Si–Ni | 2.456 | 1 | 0.0035 | 0.0042 | 0.0061 | 0.0084 | 0.0121 | 0.0158 | 25% |
| Si–Ni | 2.460 | 1 | 0.0035 | 0.0042 | 0.0062 | 0.0084 | 0.0121 | 0.0159 | 30% |
| Si–Ni | 2.467 | 1 | 0.0036 | 0.0045 | 0.0067 | 0.0092 | 0.0133 | 0.0174 | 28% |
| Si–Ni | 2.467 | 1 | 0.0036 | 0.0045 | 0.0067 | 0.0092 | 0.0133 | 0.0174 | 28% |
| Si–Ni | 2.648 | 1 | 0.0067 | 0.0117 | 0.0205 | 0.0299 | 0.0443 | 0.0588 | 3% |
| Si–Ni | 2.648 | 1 | 0.0067 | 0.0116 | 0.0205 | 0.0299 | 0.0443 | 0.0588 | 3% |
| Si–Ni | 2.665 | 1 | 0.0067 | 0.0109 | 0.0191 | 0.0278 | 0.0411 | 0.0545 | −2% |
| Si–Ni | 2.672 | 1 | 0.0069 | 0.0119 | 0.0211 | 0.0307 | 0.0455 | 0.0604 | −3% |
| Si–Ni | 2.753 | 1 | 0.0067 | 0.0107 | 0.0186 | 0.0271 | 0.0400 | 0.0531 | −11% |
| Si–Ni | 2.754 | 1 | 0.0067 | 0.0107 | 0.0186 | 0.0270 | 0.0399 | 0.0530 | −11% |
| Si–Ni | 2.760 | 1 | 0.0068 | 0.0108 | 0.0187 | 0.0272 | 0.0402 | 0.0534 | −12% |
| Si–Ni | 2.761 | 1 | 0.0068 | 0.0108 | 0.0187 | 0.0272 | 0.0402 | 0.0533 | −11% |
| In–Si | 2.713 | 1 | 0.0030 | 0.0035 | 0.0050 | 0.0068 | 0.0097 | 0.0127 | 52% |
| In–Si | 2.713 | 1 | 0.0030 | 0.0035 | 0.0050 | 0.0068 | 0.0097 | 0.0127 | 52% |
| In–Si | 2.714 | 1 | 0.0030 | 0.0035 | 0.0050 | 0.0068 | 0.0098 | 0.0128 | 52% |
| In–Si | 2.715 | 1 | 0.0030 | 0.0035 | 0.0050 | 0.0069 | 0.0098 | 0.0128 | 52% |
| In–Si | 2.776 | 1 | 0.0036 | 0.0050 | 0.0079 | 0.0112 | 0.0163 | 0.0215 | 53% |
| In–Si | 2.777 | 1 | 0.0036 | 0.0051 | 0.0082 | 0.0116 | 0.0169 | 0.0223 | 57% |
| In–Si | 2.830 | 1 | 0.0040 | 0.0062 | 0.0101 | 0.0145 | 0.0213 | 0.0281 | 51% |
| In–Si | 2.830 | 1 | 0.0040 | 0.0062 | 0.0101 | 0.0145 | 0.0213 | 0.0281 | 51% |
| In–Si | 2.898 | 2 | 0.0034 | 0.0042 | 0.0064 | 0.0089 | 0.0129 | 0.0170 | 38% |
| In–Si | 2.899 | 2 | 0.0034 | 0.0042 | 0.0064 | 0.0089 | 0.0129 | 0.0170 | 38% |
| In–Si | 2.899 | 2 | 0.0034 | 0.0042 | 0.0064 | 0.0089 | 0.0129 | 0.0170 | 38% |
| In–Si | 2.899 | 2 | 0.0034 | 0.0042 | 0.0064 | 0.0089 | 0.0129 | 0.0170 | 38% |
| In–Si | 2.902 | 2 | 0.0037 | 0.0054 | 0.0087 | 0.0123 | 0.0180 | 0.0238 | 38% |
| In–Si | 2.910 | 2 | 0.0039 | 0.0063 | 0.0105 | 0.0150 | 0.0220 | 0.0291 | 36% |
| In–Si | 2.910 | 2 | 0.0039 | 0.0063 | 0.0105 | 0.0150 | 0.0220 | 0.0292 | 36% |
| In–Si | 2.938 | 2 | 0.0041 | 0.0072 | 0.0122 | 0.0176 | 0.0260 | 0.0344 | 34% |
| In–Si | 3.332 | 1 | 0.0040 | 0.0069 | 0.0117 | 0.0168 | 0.0248 | 0.0328 | 21% |
| In–Si | 3.332 | 1 | 0.0040 | 0.0069 | 0.0117 | 0.0168 | 0.0248 | 0.0328 | 21% |
| In–Si | 3.403 | 1 | 0.0049 | 0.0109 | 0.0197 | 0.0289 | 0.0428 | 0.0569 | 15% |
| In–Si | 3.415 | 1 | 0.0034 | 0.0045 | 0.0069 | 0.0096 | 0.0139 | 0.0183 | 23% |
| In–Si | 3.415 | 1 | 0.0034 | 0.0045 | 0.0069 | 0.0096 | 0.0139 | 0.0184 | 23% |
| In–Si | 3.416 | 1 | 0.0034 | 0.0045 | 0.0069 | 0.0096 | 0.0140 | 0.0184 | 23% |
| In–Si | 3.416 | 1 | 0.0034 | 0.0045 | 0.0069 | 0.0096 | 0.0140 | 0.0184 | 23% |
| In–Si | 3.446 | 1 | 0.0039 | 0.0060 | 0.0099 | 0.0142 | 0.0208 | 0.0275 | 21% |
| Ni–Ni | 2.369 | 1 | 0.0018 | 0.0019 | 0.0024 | 0.0031 | 0.0043 | 0.0056 | 54% |
| Ni–Ni | 2.370 | 1 | 0.0018 | 0.0019 | 0.0024 | 0.0031 | 0.0043 | 0.0056 | 54% |
| Ni–Ni | 2.370 | 1 | 0.0018 | 0.0019 | 0.0024 | 0.0031 | 0.0043 | 0.0056 | 54% |
| Ni–Ni | 2.371 | 1 | 0.0018 | 0.0019 | 0.0024 | 0.0031 | 0.0043 | 0.0056 | 54% |
| Ni–Ni | 2.372 | 1 | 0.0018 | 0.0019 | 0.0024 | 0.0031 | 0.0043 | 0.0056 | 54% |
| Ni–Ni | 2.373 | 1 | 0.0018 | 0.0019 | 0.0024 | 0.0031 | 0.0043 | 0.0056 | 54% |
| Ni–Ni | 2.373 | 1 | 0.0018 | 0.0019 | 0.0024 | 0.0031 | 0.0043 | 0.0056 | 54% |
| Ni–Ni | 2.373 | 1 | 0.0018 | 0.0019 | 0.0024 | 0.0031 | 0.0043 | 0.0056 | 54% |
| Ni–Ni | 2.480 | 1 | 0.0023 | 0.0025 | 0.0034 | 0.0046 | 0.0066 | 0.0086 | 58% |
| Ni–Ni | 2.482 | 1 | 0.0023 | 0.0026 | 0.0036 | 0.0048 | 0.0069 | 0.0090 | 59% |
| Ni–Ni | 2.483 | 1 | 0.0023 | 0.0025 | 0.0035 | 0.0047 | 0.0066 | 0.0086 | 58% |
| Ni–Ni | 2.484 | 1 | 0.0023 | 0.0025 | 0.0035 | 0.0047 | 0.0066 | 0.0087 | 59% |
| Ni–Ni | 2.484 | 1 | 0.0023 | 0.0026 | 0.0035 | 0.0048 | 0.0068 | 0.0089 | 59% |
| Ni–Ni | 2.485 | 1 | 0.0023 | 0.0025 | 0.0035 | 0.0047 | 0.0066 | 0.0087 | 59% |
| Ni–Ni | 2.486 | 1 | 0.0023 | 0.0026 | 0.0036 | 0.0048 | 0.0069 | 0.0090 | 60% |
| Ni–Ni | 2.486 | 1 | 0.0023 | 0.0026 | 0.0036 | 0.0048 | 0.0069 | 0.0090 | 60% |
| Ni–Ni | 2.518 | 2 | 0.0026 | 0.0031 | 0.0045 | 0.0062 | 0.0089 | 0.0117 | 61% |
| Ni–Ni | 2.518 | 2 | 0.0026 | 0.0031 | 0.0045 | 0.0062 | 0.0089 | 0.0117 | 61% |
| Ni–Ni | 2.523 | 2 | 0.0026 | 0.0030 | 0.0044 | 0.0060 | 0.0086 | 0.0113 | 59% |
| Ni–Ni | 2.524 | 2 | 0.0027 | 0.0031 | 0.0045 | 0.0063 | 0.0091 | 0.0119 | 60% |
| Ni–Ni | 2.541 | 2 | 0.0026 | 0.0030 | 0.0043 | 0.0060 | 0.0086 | 0.0113 | 56% |
| Ni–Ni | 2.541 | 2 | 0.0026 | 0.0030 | 0.0043 | 0.0060 | 0.0086 | 0.0113 | 56% |
| Ni–Ni | 2.542 | 2 | 0.0026 | 0.0030 | 0.0043 | 0.0060 | 0.0086 | 0.0113 | 55% |
| Ni–Ni | 2.542 | 2 | 0.0026 | 0.0030 | 0.0044 | 0.0060 | 0.0086 | 0.0113 | 55% |
| Ni–Ni | 2.577 | 1 | 0.0028 | 0.0033 | 0.0050 | 0.0070 | 0.0101 | 0.0133 | 46% |
| Ni–Ni | 2.585 | 1 | 0.0028 | 0.0034 | 0.0051 | 0.0071 | 0.0103 | 0.0136 | 45% |
| Ni–Ni | 2.594 | 1 | 0.0029 | 0.0035 | 0.0054 | 0.0075 | 0.0109 | 0.0143 | 45% |
| Ni–Ni | 2.594 | 1 | 0.0029 | 0.0035 | 0.0054 | 0.0075 | 0.0109 | 0.0143 | 45% |
| Ni–Ni | 2.607 | 1 | 0.0029 | 0.0035 | 0.0054 | 0.0076 | 0.0110 | 0.0144 | 41% |
| Ni–Ni | 2.609 | 1 | 0.0029 | 0.0036 | 0.0054 | 0.0076 | 0.0111 | 0.0146 | 40% |
| Ni–Ni | 2.610 | 1 | 0.0029 | 0.0036 | 0.0054 | 0.0076 | 0.0111 | 0.0146 | 41% |
| Ni–Ni | 2.610 | 1 | 0.0029 | 0.0036 | 0.0054 | 0.0076 | 0.0111 | 0.0146 | 41% |
| In–Ni | 2.648 | 1 | 0.0024 | 0.0030 | 0.0047 | 0.0066 | 0.0097 | 0.0128 | 42% |
| In–Ni | 2.649 | 1 | 0.0024 | 0.0030 | 0.0047 | 0.0066 | 0.0097 | 0.0128 | 42% |
| In–Ni | 2.650 | 1 | 0.0024 | 0.0030 | 0.0047 | 0.0067 | 0.0097 | 0.0128 | 41% |
| In–Ni | 2.650 | 1 | 0.0024 | 0.0030 | 0.0047 | 0.0067 | 0.0097 | 0.0129 | 42% |
| In–Ni | 2.660 | 1 | 0.0025 | 0.0035 | 0.0056 | 0.0080 | 0.0117 | 0.0154 | 50% |
| In–Ni | 2.660 | 1 | 0.0025 | 0.0035 | 0.0056 | 0.0080 | 0.0117 | 0.0154 | 50% |
| In–Ni | 2.717 | 1 | 0.0027 | 0.0039 | 0.0064 | 0.0092 | 0.0135 | 0.0178 | 42% |
| In–Ni | 2.737 | 1 | 0.0029 | 0.0043 | 0.0072 | 0.0103 | 0.0152 | 0.0201 | 40% |
| In–Ni | 2.746 | 2 | 0.0029 | 0.0041 | 0.0068 | 0.0098 | 0.0145 | 0.0192 | 37% |
| In–Ni | 2.747 | 2 | 0.0029 | 0.0041 | 0.0068 | 0.0098 | 0.0145 | 0.0192 | 37% |
| In–Ni | 2.747 | 2 | 0.0032 | 0.0050 | 0.0087 | 0.0126 | 0.0186 | 0.0247 | 50% |
| In–Ni | 2.747 | 2 | 0.0032 | 0.0050 | 0.0087 | 0.0126 | 0.0186 | 0.0247 | 50% |
| In–Ni | 2.748 | 2 | 0.0029 | 0.0041 | 0.0069 | 0.0099 | 0.0145 | 0.0192 | 36% |
| In–Ni | 2.748 | 2 | 0.0029 | 0.0041 | 0.0069 | 0.0099 | 0.0146 | 0.0193 | 37% |
| In–Ni | 2.767 | 1 | 0.0033 | 0.0051 | 0.0087 | 0.0127 | 0.0187 | 0.0248 | 30% |
| In–Ni | 2.768 | 1 | 0.0033 | 0.0051 | 0.0087 | 0.0126 | 0.0187 | 0.0247 | 30% |
| In–Ni | 2.770 | 1 | 0.0034 | 0.0051 | 0.0088 | 0.0127 | 0.0188 | 0.0249 | 30% |
| In–Ni | 2.770 | 1 | 0.0034 | 0.0051 | 0.0088 | 0.0127 | 0.0188 | 0.0250 | 30% |
| In–Ni | 2.789 | 2 | 0.0036 | 0.0065 | 0.0116 | 0.0171 | 0.0253 | 0.0336 | 39% |
| In–Ni | 2.818 | 2 | 0.0034 | 0.0056 | 0.0097 | 0.0142 | 0.0210 | 0.0278 | 35% |
| In–Ni | 2.952 | 1 | 0.0053 | 0.0121 | 0.0227 | 0.0337 | 0.0502 | 0.0668 | 12% |
| In–Ni | 3.072 | 1 | 0.0062 | 0.0154 | 0.0294 | 0.0436 | 0.0651 | 0.0867 | −10% |
| In–Ni | 3.085 | 1 | 0.0066 | 0.0178 | 0.0342 | 0.0509 | 0.0760 | 0.1012 | −15% |
| In–Ni | 3.085 | 1 | 0.0066 | 0.0179 | 0.0343 | 0.0510 | 0.0761 | 0.1014 | −15% |
| In–In | 2.921 | 1 | 0.0024 | 0.0037 | 0.0064 | 0.0093 | 0.0137 | 0.0182 | 80% |
| In–In | 2.924 | 1 | 0.0024 | 0.0039 | 0.0069 | 0.0100 | 0.0149 | 0.0197 | 66% |
| In–In | 2.924 | 1 | 0.0024 | 0.0039 | 0.0069 | 0.0101 | 0.0149 | 0.0198 | 66% |
| In–In | 2.972 | 2 | 0.0023 | 0.0033 | 0.0056 | 0.0082 | 0.0121 | 0.0160 | 52% |
| In–In | 2.972 | 2 | 0.0023 | 0.0033 | 0.0056 | 0.0082 | 0.0121 | 0.0160 | 52% |
| In–In | 2.985 | 2 | 0.0027 | 0.0049 | 0.0088 | 0.0128 | 0.0191 | 0.0253 | 67% |
| In–In | 2.988 | 1 | 0.0027 | 0.0046 | 0.0083 | 0.0122 | 0.0181 | 0.0240 | 64% |
| In–In | 2.996 | 2 | 0.0030 | 0.0060 | 0.0111 | 0.0163 | 0.0243 | 0.0323 | 77% |
| In–In | 3.005 | 1 | 0.0029 | 0.0055 | 0.0100 | 0.0147 | 0.0219 | 0.0291 | 72% |
| In–In | 3.005 | 1 | 0.0029 | 0.0055 | 0.0100 | 0.0147 | 0.0219 | 0.0291 | 72% |
| In–In | 3.006 | 1 | 0.0029 | 0.0055 | 0.0101 | 0.0148 | 0.0220 | 0.0293 | 72% |
| In–In | 3.006 | 1 | 0.0029 | 0.0055 | 0.0101 | 0.0148 | 0.0220 | 0.0293 | 72% |
| In–In | 3.049 | 1 | 0.0032 | 0.0062 | 0.0113 | 0.0167 | 0.0248 | 0.0330 | 58% |
| In–In | 3.059 | 1 | 0.0033 | 0.0068 | 0.0126 | 0.0187 | 0.0278 | 0.0370 | 86% |
| In–In | 3.059 | 1 | 0.0033 | 0.0068 | 0.0126 | 0.0187 | 0.0278 | 0.0370 | 86% |
| In–In | 3.060 | 1 | 0.0034 | 0.0069 | 0.0127 | 0.0188 | 0.0280 | 0.0372 | 86% |
| In–In | 3.060 | 1 | 0.0034 | 0.0069 | 0.0127 | 0.0188 | 0.0280 | 0.0372 | 86% |
| In–In | 3.061 | 1 | 0.0038 | 0.0091 | 0.0172 | 0.0254 | 0.0380 | 0.0505 | 75% |
| In–In | 3.061 | 1 | 0.0038 | 0.0091 | 0.0172 | 0.0255 | 0.0380 | 0.0506 | 75% |
| In–In | 3.062 | 1 | 0.0038 | 0.0092 | 0.0174 | 0.0258 | 0.0385 | 0.0513 | 75% |
| In–In | 3.062 | 1 | 0.0038 | 0.0092 | 0.0174 | 0.0258 | 0.0385 | 0.0513 | 75% |
| In–In | 3.065 | 1 | 0.0035 | 0.0081 | 0.0152 | 0.0225 | 0.0336 | 0.0447 | 74% |
| In–In | 3.066 | 1 | 0.0035 | 0.0080 | 0.0149 | 0.0221 | 0.0330 | 0.0439 | 75% |
| In–In | 3.076 | 1 | 0.0031 | 0.0059 | 0.0108 | 0.0160 | 0.0238 | 0.0316 | 46% |
| In–In | 3.275 | 1 | 0.0052 | 0.0154 | 0.0299 | 0.0445 | 0.0666 | 0.0887 | 49% |
| In–In | 3.276 | 1 | 0.0054 | 0.0161 | 0.0313 | 0.0466 | 0.0698 | 0.0929 | 46% |
| In–In | 3.294 | 1 | 0.0030 | 0.0054 | 0.0098 | 0.0144 | 0.0214 | 0.0285 | 20% |
| In–In | 3.295 | 1 | 0.0030 | 0.0054 | 0.0098 | 0.0144 | 0.0214 | 0.0285 | 20% |
| In–In | 3.295 | 2 | 0.0030 | 0.0054 | 0.0098 | 0.0144 | 0.0214 | 0.0285 | 20% |
| In–In | 3.324 | 2 | 0.0042 | 0.0103 | 0.0196 | 0.0291 | 0.0435 | 0.0579 | 21% |
| In–In | 3.338 | 1 | 0.0088 | 0.0314 | 0.0618 | 0.0924 | 0.1385 | 0.1845 | 25% |
| In–In | 3.339 | 2 | 0.0050 | 0.0145 | 0.0280 | 0.0417 | 0.0624 | 0.0831 | 15% |
| In–In | 3.339 | 1 | 0.0088 | 0.0315 | 0.0619 | 0.0925 | 0.1386 | 0.1847 | 25% |
| In–In | 3.411 | 1 | 0.0052 | 0.0152 | 0.0293 | 0.0437 | 0.0653 | 0.0870 | 15% |
| In–In | 3.411 | 1 | 0.0052 | 0.0151 | 0.0293 | 0.0436 | 0.0652 | 0.0868 | 15% |
| In–In | 3.412 | 1 | 0.0052 | 0.0151 | 0.0293 | 0.0436 | 0.0652 | 0.0868 | 14% |
| In–In | 3.412 | 1 | 0.0052 | 0.0152 | 0.0293 | 0.0436 | 0.0653 | 0.0869 | 14% |

Where a shell is narrow, a measurement sees its thermal σ² and the static variance of its lengths added together. By kind, and split at any gap of over 0.2 Å, these are:

| Pair | Contacts in the primitive cell | Mean length (Å) | Static variance (Å²) | Thermal σ² at 20 K (Å²) | At 300 K | Range of lengths (Å) | Range of σ² at 300 K |
| --- | --- | --- | --- | --- | --- | --- | --- |
| Si–Si | 32 | 2.678 | 0.0094 | 0.0045 | 0.0099 | 2.581 to 2.845 | 0.0070 to 0.0210 |
| Si–Ni | 136 | 2.387 | 0.0087 | 0.0034 | 0.0079 | 2.288 to 2.761 | 0.0048 to 0.0307 |
| In–Si from 2.71 Å | 24 | 2.857 | 0.0058 | 0.0036 | 0.0113 | 2.713 to 2.938 | 0.0068 to 0.0176 |
| In–Si from 3.33 Å | 8 | 3.397 | 0.0015 | 0.0038 | 0.0144 | 3.332 to 3.446 | 0.0096 to 0.0289 |
| Ni–Ni | 40 | 2.503 | 0.0057 | 0.0025 | 0.0055 | 2.369 to 2.610 | 0.0031 to 0.0076 |
| In–Ni | 32 | 2.776 | 0.0131 | 0.0034 | 0.0151 | 2.648 to 3.085 | 0.0066 to 0.0510 |
| In–In | 44 | 3.131 | 0.0264 | 0.0037 | 0.0249 | 2.921 to 3.412 | 0.0082 to 0.0925 |

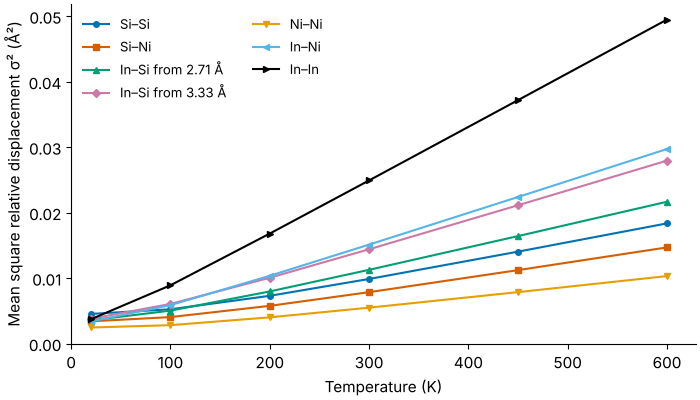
The mean σ² of each kind of near contact in S3. A stiff bond has a small value that rises slowly.

#### Pair distribution

Every pair within 13.5 Å adds a Gaussian of variance σ² at its distance. With ρᵢⱼ(r) the pairs of two elements per Å and per atom, each counted from both of its atoms, ρ the atoms per Å³ and w an element's weight, G(r) = Σ wᵢ·wⱼ·ρᵢⱼ(r)/(⟨w⟩²·r) − 4πr·ρ. Here ρ = 1/15.200. For X-rays w is taken as the atomic number, and for neutrons it is the natural element's scattering length in pymatgen's table. At 300 K, in 1/Å²:

| r (Å) | X-rays | neutrons |
| --- | --- | --- |
| 1.20 | −0.99 | −0.99 |
| 1.30 | −1.07 | −1.07 |
| 1.40 | −1.16 | −1.16 |
| 1.50 | −1.24 | −1.24 |
| 1.60 | −1.32 | −1.32 |
| 1.70 | −1.41 | −1.41 |
| 1.80 | −1.49 | −1.49 |
| 1.90 | −1.57 | −1.57 |
| 2.00 | −1.65 | −1.65 |
| 2.10 | −1.70 | −1.66 |
| 2.20 | −1.05 | −0.23 |
| 2.30 | 1.62 | 5.54 |
| 2.40 | 2.48 | 7.81 |
| 2.50 | 1.36 | 5.45 |
| 2.60 | 0.93 | 2.80 |
| 2.70 | 0.94 | 0.53 |
| 2.80 | 1.02 | −0.47 |
| 2.90 | 1.39 | −1.13 |
| 3.00 | 1.26 | −1.63 |
| 3.10 | 0.25 | −1.94 |
| 3.20 | −0.46 | −1.97 |
| 3.30 | −0.68 | −1.82 |
| 3.40 | −0.92 | −1.71 |
| 3.50 | −1.25 | −1.61 |
| 3.60 | −1.09 | −0.82 |
| 3.70 | −0.41 | 0.66 |
| 3.80 | −0.19 | 1.23 |
| 3.90 | −0.70 | 0.27 |
| 4.00 | −0.79 | −0.10 |
| 4.10 | −0.41 | 0.78 |
| 4.20 | −0.06 | 1.79 |
| 4.30 | 1.01 | 3.76 |
| 4.40 | 2.44 | 5.59 |
| 4.50 | 3.06 | 5.31 |
| 4.60 | 2.73 | 3.25 |
| 4.70 | 1.88 | 1.71 |
| 4.80 | 0.17 | −0.47 |
| 4.90 | −1.16 | −2.28 |
| 5.00 | −1.55 | −2.53 |
| 5.10 | −1.91 | −2.53 |
| 5.20 | −2.51 | −2.65 |
| 5.30 | −2.85 | −2.76 |
| 5.40 | −2.57 | −2.28 |
| 5.50 | −1.97 | −1.20 |
| 5.60 | −1.37 | −0.17 |
| 5.70 | −0.41 | 0.98 |
| 5.80 | 0.82 | 2.27 |
| 5.90 | 1.61 | 2.48 |
| 6.00 | 2.67 | 2.95 |
| 6.10 | 3.31 | 3.05 |
| 6.20 | 2.72 | 1.72 |
| 6.30 | 1.76 | 0.70 |
| 6.40 | 0.80 | 0.79 |
| 6.50 | 0.10 | 1.29 |
| 6.60 | −0.42 | 0.83 |
| 6.70 | −0.58 | 0.20 |
| 6.80 | −0.21 | 0.25 |
| 6.90 | 0.24 | 0.08 |
| 7.00 | −0.06 | −0.80 |
| 7.10 | −0.81 | −1.52 |
| 7.20 | −1.24 | −1.88 |
| 7.30 | −1.09 | −1.64 |
| 7.40 | −0.79 | −1.14 |
| 7.50 | −0.84 | −0.93 |
| 7.60 | −1.54 | −1.64 |
| 7.70 | −1.99 | −1.77 |
| 7.80 | −1.05 | 0.40 |
| 7.90 | 0.59 | 3.14 |
| 8.00 | 1.48 | 4.00 |

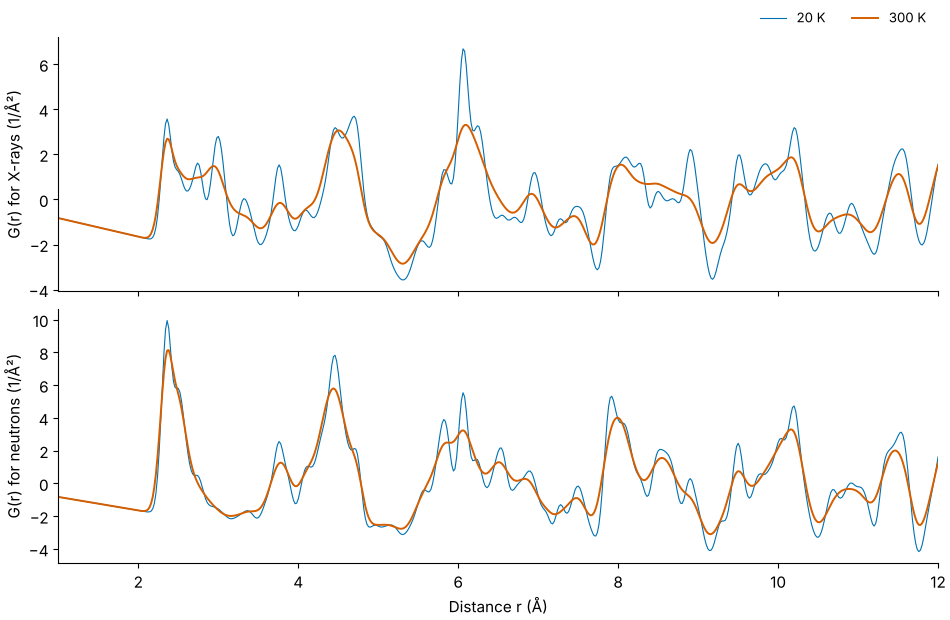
The reduced pair distribution function of S3 at 20 and 300 K, weighted for X-rays and for neutrons. The peaks' widths come from harmonic vibration alone, with no instrument's blur.

#### Kinetic energies and isotopes

An atom's kinetic energy K is half of its share of every mode's energy, and its mean force constant is its mass times its mean square angular frequency. K exceeds the classical 3kT/2 by an amount that, when hot, goes as the force constant over the mass, so among one element's sites the stiffest draws the heavy isotopes most. Modes too soft to count elsewhere are given their classical energy here. For a nominal isotope one unit heavier than the element's mean mass m, whether or not it has one, ln β = (K/kT − 3/2)/(m + 1), to first order in the mass. For the first site below at 300 K that is (44.897/25.852 − 1.5)/(28.09 + 1) = 8.14×10⁻³. Between two phases at equilibrium the difference of their 1000 ln β is the vibrational part of the fractionation, per thousand. In the heaviest elements the nucleus's size matters more.

| Element | Atoms | Nearest neighbour (Å) | K at 20 K (meV) | K at 300 K | K at 600 K | Force constant (N/m) | 1000 ln β at 300 K | At 600 K |
| --- | --- | --- | --- | --- | --- | --- | --- | --- |
| Si | 1 | 2.315 | 25.628 | 44.897 | 80.717 | 142 | 8.14 | 2.10 |
| Si | 1 | 2.315 | 25.649 | 44.910 | 80.724 | 143 | 8.15 | 2.11 |
| Si | 1 | 2.340 | 27.802 | 45.553 | 81.047 | 157 | 9.01 | 2.32 |
| Si | 1 | 2.336 | 27.830 | 45.567 | 81.055 | 157 | 9.03 | 2.33 |
| Si | 1 | 2.288 | 27.222 | 45.411 | 80.977 | 154 | 8.82 | 2.28 |
| Si | 1 | 2.289 | 27.185 | 45.394 | 80.968 | 154 | 8.80 | 2.27 |
| Si | 1 | 2.324 | 25.900 | 44.978 | 80.759 | 144 | 8.25 | 2.13 |
| Si | 1 | 2.326 | 25.910 | 44.965 | 80.751 | 144 | 8.23 | 2.12 |
| Si | 1 | 2.323 | 27.976 | 45.656 | 81.102 | 160 | 9.15 | 2.36 |
| Si | 1 | 2.328 | 27.751 | 45.547 | 81.044 | 157 | 9.00 | 2.32 |
| Si | 1 | 2.302 | 25.964 | 44.787 | 80.646 | 139 | 7.99 | 2.05 |
| Si | 1 | 2.296 | 25.739 | 44.705 | 80.603 | 137 | 7.88 | 2.03 |
| Si | 1 | 2.315 | 25.642 | 44.905 | 80.721 | 143 | 8.15 | 2.10 |
| Si | 1 | 2.315 | 25.625 | 44.896 | 80.716 | 142 | 8.14 | 2.10 |
| Si | 1 | 2.336 | 27.832 | 45.568 | 81.055 | 157 | 9.03 | 2.33 |
| Si | 1 | 2.338 | 27.809 | 45.556 | 81.049 | 157 | 9.01 | 2.32 |
| Si | 1 | 2.289 | 27.192 | 45.397 | 80.970 | 154 | 8.80 | 2.27 |
| Si | 1 | 2.288 | 27.225 | 45.412 | 80.978 | 154 | 8.82 | 2.28 |
| Si | 1 | 2.326 | 25.911 | 44.965 | 80.751 | 144 | 8.23 | 2.12 |
| Si | 1 | 2.324 | 25.876 | 44.967 | 80.753 | 144 | 8.23 | 2.13 |
| Si | 1 | 2.332 | 27.837 | 45.585 | 81.065 | 158 | 9.05 | 2.33 |
| Si | 1 | 2.322 | 27.977 | 45.656 | 81.102 | 160 | 9.15 | 2.36 |
| Si | 1 | 2.297 | 25.738 | 44.705 | 80.603 | 137 | 7.88 | 2.03 |
| Si | 1 | 2.297 | 26.327 | 44.947 | 80.730 | 143 | 8.20 | 2.11 |
| Ni | 1 | 2.328 | 18.505 | 42.061 | 79.229 | 157 | 2.13 | 0.54 |
| Ni | 1 | 2.329 | 18.480 | 42.052 | 79.225 | 156 | 2.12 | 0.54 |
| Ni | 1 | 2.315 | 19.897 | 42.784 | 79.614 | 193 | 2.60 | 0.67 |
| Ni | 1 | 2.354 | 19.848 | 42.762 | 79.601 | 192 | 2.58 | 0.66 |
| Ni | 1 | 2.289 | 15.984 | 41.311 | 78.844 | 121 | 1.64 | 0.42 |
| Ni | 1 | 2.288 | 15.992 | 41.315 | 78.846 | 121 | 1.64 | 0.42 |
| Ni | 1 | 2.328 | 18.388 | 42.020 | 79.208 | 155 | 2.10 | 0.54 |
| Ni | 1 | 2.323 | 18.511 | 42.069 | 79.234 | 157 | 2.13 | 0.54 |
| Ni | 1 | 2.315 | 19.963 | 42.801 | 79.623 | 194 | 2.61 | 0.67 |
| Ni | 1 | 2.352 | 19.884 | 42.777 | 79.609 | 193 | 2.59 | 0.67 |
| Ni | 1 | 2.296 | 15.803 | 41.371 | 78.877 | 124 | 1.68 | 0.43 |
| Ni | 1 | 2.302 | 15.496 | 41.262 | 78.821 | 118 | 1.61 | 0.41 |
| Ni | 1 | 2.329 | 18.453 | 42.044 | 79.221 | 156 | 2.12 | 0.54 |
| Ni | 1 | 2.328 | 18.506 | 42.061 | 79.230 | 157 | 2.13 | 0.54 |
| Ni | 1 | 2.315 | 20.001 | 42.812 | 79.628 | 195 | 2.61 | 0.67 |
| Ni | 1 | 2.352 | 19.861 | 42.766 | 79.603 | 192 | 2.58 | 0.66 |
| Ni | 1 | 2.288 | 15.992 | 41.316 | 78.847 | 121 | 1.64 | 0.42 |
| Ni | 1 | 2.289 | 15.970 | 41.308 | 78.843 | 120 | 1.64 | 0.42 |
| Ni | 1 | 2.322 | 18.512 | 42.070 | 79.234 | 157 | 2.13 | 0.54 |
| Ni | 1 | 2.332 | 18.546 | 42.068 | 79.233 | 157 | 2.13 | 0.54 |
| Ni | 1 | 2.315 | 19.896 | 42.784 | 79.614 | 193 | 2.60 | 0.67 |
| Ni | 1 | 2.354 | 19.850 | 42.762 | 79.601 | 192 | 2.58 | 0.66 |
| Ni | 1 | 2.297 | 15.590 | 41.286 | 78.833 | 120 | 1.63 | 0.41 |
| Ni | 1 | 2.297 | 15.803 | 41.371 | 78.877 | 124 | 1.68 | 0.43 |
| In | 1 | 2.650 | 10.833 | 39.937 | 78.140 | 107 | 0.39 | 0.10 |
| In | 1 | 2.649 | 10.832 | 39.937 | 78.140 | 107 | 0.39 | 0.10 |
| In | 1 | 2.660 | 9.578 | 39.697 | 78.019 | 84 | 0.31 | 0.08 |
| In | 1 | 2.924 | 7.345 | 39.346 | 77.841 | 52 | 0.19 | 0.05 |
| In | 1 | 2.660 | 9.578 | 39.697 | 78.019 | 84 | 0.31 | 0.08 |
| In | 1 | 2.776 | 7.647 | 39.402 | 77.870 | 57 | 0.21 | 0.05 |
| In | 1 | 2.737 | 8.729 | 39.511 | 77.924 | 67 | 0.24 | 0.06 |
| In | 1 | 2.830 | 7.695 | 39.364 | 77.850 | 54 | 0.20 | 0.05 |
| In | 1 | 2.648 | 10.830 | 39.936 | 78.140 | 107 | 0.39 | 0.10 |
| In | 1 | 2.650 | 10.835 | 39.937 | 78.140 | 107 | 0.39 | 0.10 |
| In | 1 | 3.059 | 6.500 | 39.217 | 77.776 | 40 | 0.15 | 0.04 |
| In | 1 | 2.921 | 7.038 | 39.310 | 77.823 | 49 | 0.18 | 0.04 |
| In | 1 | 2.717 | 9.200 | 39.595 | 77.967 | 75 | 0.27 | 0.07 |
| In | 1 | 2.924 | 7.345 | 39.346 | 77.841 | 52 | 0.19 | 0.05 |
| In | 1 | 2.830 | 7.695 | 39.364 | 77.850 | 54 | 0.20 | 0.05 |
| In | 1 | 2.777 | 8.266 | 39.473 | 77.905 | 64 | 0.23 | 0.06 |

### Limits

As a test, six supercells were drawn from the harmonic phonons' own distribution of displacements, with zero-point motion. This is the rms force that the harmonic constants miss in them, as a share of the whole, at the first of 100, 300 and 600 K where it passes 40%. The test's supercell is smaller than the phonons', and has harmonic constants of its own. A large share need not shift an element's mean frequency much.

| T (K) | All atoms of S3 | Si | Ni | In |
| --- | --- | --- | --- | --- |
| 600 | 49% | 37% | 37% | 74% |

The motion is harmonic, so the peaks are symmetric. These values have no error bar of their own. With the force constants interpolated between the supercell's own wave vectors, S3 has imaginary modes down to 0.52i THz, which are left out of any sum that meets them. At q = (1/2, 1/2, 0) in the conventional cell's reciprocal axes, interpolation gives 0.52i THz, and a supercell that holds that wave vector gives 0.53i THz. So the structure may distort when cold, and values that hang on the lowest modes are unsure. In S3 49% of the rms force at 600 K isn't harmonic, so its values at that temperature and above are rough. No separate long-range electric term is added to the phonons, so the splitting of longitudinal from transverse optical modes is missing at Γ and rough near it. Neutrons are strongly absorbed by natural In, and that absorption is left out.

## Optical properties of In2Ni3Si3 in polymorph S3

It is one ordered structure, in space group P1.

#### Set-up

The cell has 64 atoms, and these vectors in Å, which fix the axes x, y and z and all fractional coordinates: a₁ = (3.7527, 0.0000, 0.0001); a₂ = (0.0010, 4.7502, -0.0002); a₃ = (1.8531, 1.8425, 54.5853). The ground state is that of r²SCAN+rVV10 in VASP, at 600 eV on a 9×7×1 mesh, with 736 valence electrons.

```
       N       E                     dE             d eps       ncg     rms          rms(c)
DAV:   1    -0.908040090641E+03   -0.90804E+03   -0.90124E+01 53820   0.146E+02    0.270E+01
DAV:   2    -0.934812335237E+03   -0.26772E+02   -0.20557E+02 41460   0.391E+02    0.870E+01
DAV:   3    -0.893140697985E+03    0.41672E+02   -0.21308E+02 37605   0.318E+02    0.353E+01
DAV:   4    -0.885719608043E+03    0.74211E+01   -0.59142E+01 46920   0.154E+02    0.213E+01
DAV:   5    -0.881823604418E+03    0.38960E+01   -0.13616E+01 41745   0.106E+02    0.139E+01
DAV:   6    -0.880893340546E+03    0.93026E+00   -0.66650E+00 50595   0.465E+01    0.849E+00
DAV:   7    -0.880464704766E+03    0.42864E+00   -0.16448E+00 49065   0.262E+01    0.533E+00
DAV:   8    -0.880400653319E+03    0.64051E-01   -0.16997E+00 50610   0.305E+01    0.451E+00
DAV:   9    -0.880333360457E+03    0.67293E-01   -0.11544E+00 45210   0.283E+01    0.237E+00
DAV:  10    -0.880330724233E+03    0.26362E-02   -0.45967E-01 50505   0.171E+01    0.213E+00
DAV:  11    -0.880293630218E+03    0.37094E-01   -0.16307E-01 39810   0.121E+01    0.565E-01
DAV:  12    -0.880300184466E+03   -0.65542E-02   -0.75457E-02 53610   0.313E+00    0.632E-01
DAV:  13    -0.880298985404E+03    0.11991E-02   -0.14246E-02 41925   0.296E+00    0.463E-01
DAV:  14    -0.880298099417E+03    0.88599E-03   -0.76402E-03 52965   0.187E+00    0.224E-01
DAV:  15    -0.880298467533E+03   -0.36812E-03   -0.44860E-03 41835   0.199E+00    0.251E-01
DAV:  16    -0.880298046690E+03    0.42084E-03   -0.29589E-03 47790   0.139E+00    0.688E-02
DAV:  17    -0.880298126699E+03   -0.80009E-04   -0.93338E-04 44730   0.443E-01    0.930E-02
DAV:  18    -0.880298013868E+03    0.11283E-03   -0.24136E-04 30480   0.444E-01    0.302E-02
DAV:  19    -0.880297986102E+03    0.27765E-04   -0.12217E-04 28455   0.186E-01    0.207E-02
DAV:  20    -0.880297992212E+03   -0.61097E-05   -0.74818E-05 25350   0.207E-01
   1 F= -.88029799E+03 E0= -.88025140E+03  d E =-.931811E-01
```

Its density was then held while many empty bands were found on other meshes. ε₂ is the sum of the squared dipoles of all the vertical transitions at each energy, broadened by Gaussians of 0.2 eV, and ε₁ follows from it by the Kramers–Kronig relation. This treats electrons and holes as independent, so it has no excitons, no local fields and no transitions that need a phonon. These are the optical run's main settings.

```
ENCUT = 600
NBANDS = 641
ISMEAR = 0
SIGMA = 0.2
METAGGA = R2SCAN
LUSE_VDW = True
BPARAM = 11.95
CPARAM = 0.0093
ICHARG = 11
LOPTICS = True
OMEGAMAX = 120
NEDOS = 12001
CSHIFT = 0.01
```

#### Convergence

Bands cross the Fermi level, so there is no gap, and the free electrons screen light with a plasma energy ωp, which their velocities at the Fermi level set. The run has no spin. Magnetic order or a larger cell, which it doesn't allow, could open a gap. A run is complete up to its top band's lowest level, measured from the Fermi level, and VASP rounds the number of bands up to suit its processors.

On the 2×2×2 mesh VASP gives this tensor of ωp², in eV²:

```
 plasma frequency squared (from intraband transitions)
       0.000       0.000      -0.000
       0.000       0.000      -0.000
      -0.000      -0.000       0.000
```

On the 3×2×2 mesh VASP gives this tensor of ωp², in eV²:

```
 plasma frequency squared (from intraband transitions)
       7.522      -0.058      -0.005
      -0.058       0.318      -0.103
      -0.005      -0.103       0.188
```

On the 3×3×2 mesh VASP gives this tensor of ωp², in eV²:

```
 plasma frequency squared (from intraband transitions)
       8.219       0.008       0.065
       0.008      11.055      -0.389
       0.065      -0.389       1.797
```

| Mesh | Distinct points | Bands | Complete to (eV) | ωp² along x (eV²) | Along y | Along z |
| --- | --- | --- | --- | --- | --- | --- |
| 2×2×2 | 8 | 660 | 19.27 | 0.00 | 0.00 | 0.00 |
| 3×2×2 | 8 | 660 | 19.63 | 7.52 | 0.32 | 0.19 |
| 3×3×2 | 10 | 660 | 19.82 | 8.22 | 11.05 | 1.80 |

A metal's sums are rough, so the meshes are averaged. Symmetry cancels the velocity at every point of the 2×2×2 mesh, so its ωp² is left out of the mean, and it takes the others'. The free electrons add −ωp² / (ω (ω + iγ)) to the tensor, with an assumed damping γ of 0.1 eV. VASP's mean ωp² is 4.850 eV², whose root is 2.20 eV.

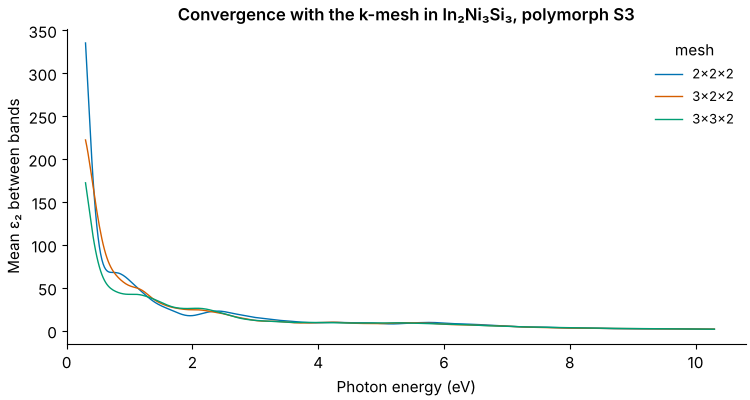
The mean ε₂ of transitions between bands on each k-mesh, as calculated, with no shift and no further smoothing.

#### The spectrum

 These are rows of VASP's imaginary part, every 0.1 eV and then every 0.5, on the 3×3×2 mesh, which has only the transitions between bands.

```
  frequency dependent IMAGINARY DIELECTRIC FUNCTION (independent particle, no local field effects) density-density
     E(ev)      X         Y         Z
    0.100000  102.670507  149.453459  188.885755
    0.200000  137.252122  201.912575  266.521489
    0.300000  114.280573  169.221442  233.925299
    0.400000   79.662391  114.041671  164.711176
    0.500000   55.335896   74.176089  110.663760
    0.600000   40.734887   53.372085   82.603636
    0.700000   33.436134   43.290875   71.576151
    0.800000   32.569680   38.439710   64.565263
    0.900000   35.385465   36.903525   56.847704
    1.000000   37.508234   38.036004   51.966242
    1.100000   35.952335   40.125413   51.444677
    1.200000   31.616996   41.437431   51.484435
    1.300000   27.340974   42.162008   48.371238
    1.400000   24.717661   42.165018   42.523910
    1.500000   23.503930   39.408027   36.853554
    1.600000   22.848172   33.907513   33.242459
    1.700000   22.181911   28.863446   31.670162
    1.800000   21.542566   26.385550   31.067389
    1.900000   21.642897   26.102396   30.146752
    2.000000   22.919420   26.905518   28.539413
    2.100000   24.567607   27.354419   26.740017
    2.200000   25.280727   26.243652   25.053459
    2.300000   24.549322   23.998419   23.366535
    2.400000   22.887440   21.836598   21.454407
    2.500000   20.933994   19.899722   19.283331
    2.600000   18.629405   17.680091   17.249873
    2.700000   15.986276   15.386833   15.787201
    2.800000   13.751492   13.559535   14.833655
    2.900000   12.442243   12.248143   14.101682
    3.000000   11.786481   11.287019   13.459353
    3.100000   11.423646   10.610381   12.879709
    3.200000   11.257409   10.159909   12.335248
    3.300000   11.121440    9.819727   11.725803
    3.400000   10.808018    9.485741   11.015486
    3.500000   10.346119    9.200013   10.419140
    3.600000    9.924412    9.119951   10.149295
    3.700000    9.662314    9.253911   10.153164
    3.800000    9.542879    9.389389   10.254620
    3.900000    9.465975    9.396731   10.328812
    4.000000    9.337149    9.344010   10.346859
    4.100000    9.146653    9.344528   10.338088
    4.200000    8.931888    9.438142   10.259342
    4.300000    8.704074    9.516479   10.015567
    4.400000    8.514337    9.436345    9.689280
    4.500000    8.472445    9.223973    9.553276
    4.600000    8.632843    8.984888    9.659902
    4.700000    8.958191    8.752241    9.652925
    4.800000    9.371744    8.574082    9.267336
    4.900000    9.761978    8.583643    8.745690
    5.000000    9.952996    8.852087    8.468120
    5.100000    9.815243    9.301894    8.488945
    5.200000    9.439235    9.821379    8.610318
    5.300000    9.087985   10.209545    8.598523
    5.400000    9.015484   10.119911    8.349947
    5.500000    9.278531    9.506714    8.001382
    5.600000    9.617625    8.806946    7.760505
    5.700000    9.753838    8.341267    7.607781
    5.800000    9.732884    8.016928    7.340586
    5.900000    9.644627    7.695653    6.904528
    6.000000    9.372062    7.507569    6.455867
    6.100000    8.913791    7.625734    6.148872
    6.200000    8.433342    7.874987    6.005553
    6.300000    7.935661    7.895721    5.913440
    6.400000    7.354313    7.570996    5.742599
    6.500000    6.787476    7.049021    5.509680
    6.600000    6.408098    6.531060    5.348397
    6.700000    6.237742    6.129010    5.285211
    6.800000    6.135521    5.812816    5.189911
    6.900000    5.976933    5.512976    4.986065
    7.000000    5.721847    5.243022    4.747050
    7.100000    5.386545    5.023023    4.544831
    7.200000    5.043367    4.798816    4.371856
    7.300000    4.755560    4.562723    4.227425
    7.400000    4.532360    4.401660    4.127990
    7.500000    4.369267    4.344783    4.045786
    7.600000    4.208825    4.296982    3.933239
    7.700000    3.963560    4.161908    3.793681
    7.800000    3.654641    3.961093    3.668497
    7.900000    3.389379    3.790420    3.568895
    8.000000    3.226386    3.701782    3.474262
    8.100000    3.148065    3.651977    3.384402
    8.200000    3.090106    3.555151    3.325616
    8.300000    2.988853    3.380247    3.297398
    8.400000    2.867698    3.177982    3.254786
    8.500000    2.807456    3.014046    3.156035
    8.600000    2.810380    2.900629    3.011269
    8.700000    2.799036    2.813592    2.884066
    8.800000    2.732266    2.740700    2.808713
    8.900000    2.632963    2.673637    2.735931
    9.000000    2.535694    2.600682    2.629136
    9.100000    2.480593    2.533254    2.531471
    9.200000    2.501114    2.489932    2.478350
    9.300000    2.571479    2.462549    2.435442
    9.400000    2.605273    2.434470    2.359382
    9.500000    2.537314    2.405447    2.262956
    9.600000    2.399434    2.375716    2.189656
    9.700000    2.258148    2.333879    2.143743
    9.800000    2.123450    2.275606    2.090078
    9.900000    1.991338    2.208327    2.020817
   10.000000    1.890368    2.129611    1.967705
   10.100000    1.834729    2.026526    1.946088
   10.200000    1.804104    1.911214    1.935131
   10.300000    1.775935    1.825608    1.913216
   10.500000    1.726060    1.779074    1.810306
   11.000000    1.495824    1.544439    1.473300
   11.500000    1.305905    1.299016    1.253397
   12.000000    1.007273    1.075393    1.091552
   12.500000    0.949620    0.918569    1.089095
   13.000000    0.848817    0.869848    0.971156
   13.500000    0.785242    0.841259    0.860026
   14.000000    0.701570    0.734173    0.726425
   14.500000    0.606006    0.664754    0.703212
   15.000000    0.621070    0.642175    0.654632
   15.500000    0.729304    0.592520    0.685167
   16.000000    0.726795    0.634644    0.700505
   16.500000    0.699221    0.653934    0.644152
   17.000000    0.622843    0.602120    0.636628
   17.500000    0.589009    0.574923    0.640358
   18.000000    0.542775    0.591762    0.564288
   18.500000    0.477374    0.519019    0.532661
   19.000000    0.442983    0.464508    0.492920
```

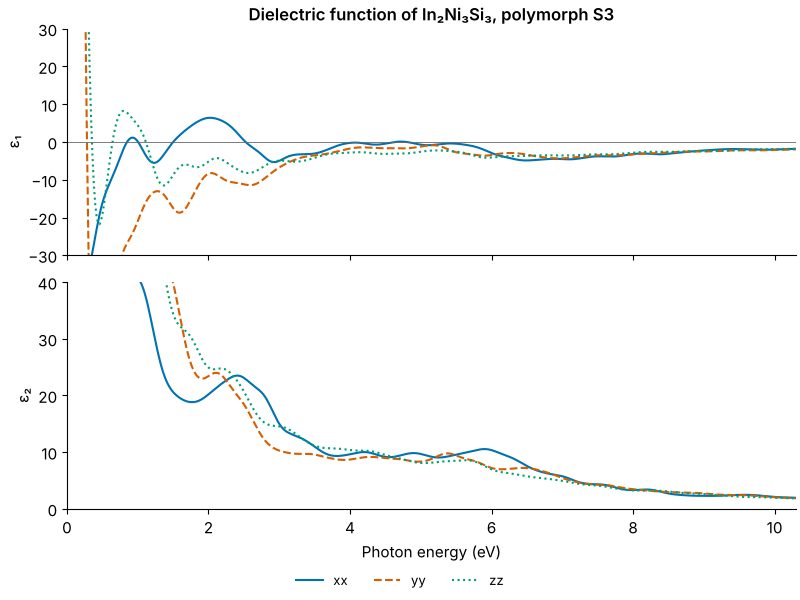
The real (top) and imaginary (bottom) diagonal parts of the dielectric tensor from independent transitions in r²SCAN+rVV10, with the free electrons' term. It is drawn from 0.1 eV, with the scales cut.

The table gives the tensor that results, in the axes above, each value as a mean over 0.02 eV. The complex index is n + ik = √ε, the absorption coefficient is α = 4πk/λ, and the reflectance face on is |(√ε − 1)/(√ε + 1)|². In the table n, k and α are those of the mean of the tensor's diagonal, and R is the mean over its three principal polarisations.

| Energy (eV) | ε₁ xx | ε₁ yy | ε₁ zz | ε₂ xx | ε₂ yy | ε₂ zz | n | k | α (1/µm) | R (%) |
| --- | --- | --- | --- | --- | --- | --- | --- | --- | --- | --- |
| 0.2 | -52.15 | 139.83 | 161.67 | 219.83 | 489.12 | 286.86 | 14.583 | 11.381 | 23.07 | 84.8 |
| 0.3 | -34.64 | -22.81 | 36.54 | 144.20 | 393.63 | 240.79 | 11.240 | 11.546 | 35.11 | 83.7 |
| 0.4 | -25.06 | -97.50 | -16.53 | 99.60 | 256.11 | 163.10 | 8.145 | 10.616 | 43.04 | 82.3 |
| 0.5 | -16.23 | -92.29 | -19.28 | 75.38 | 150.57 | 104.82 | 6.148 | 8.967 | 45.44 | 79.9 |
| 0.6 | -11.06 | -60.83 | -5.64 | 60.59 | 98.17 | 75.93 | 5.317 | 7.356 | 44.74 | 76.4 |
| 0.7 | -6.58 | -37.89 | 5.13 | 49.84 | 79.79 | 66.56 | 5.176 | 6.317 | 44.82 | 73.0 |
| 0.8 | -1.82 | -28.79 | 8.21 | 43.52 | 71.41 | 64.42 | 5.137 | 5.819 | 47.18 | 70.9 |
| 0.9 | 1.02 | -25.17 | 6.74 | 41.44 | 62.60 | 62.42 | 4.999 | 5.549 | 50.62 | 69.8 |
| 1.0 | 0.14 | -21.00 | 4.43 | 40.74 | 54.29 | 60.09 | 4.823 | 5.361 | 54.33 | 69.2 |
| 1.1 | -3.10 | -16.50 | 0.78 | 37.98 | 49.12 | 58.57 | 4.620 | 5.255 | 58.59 | 68.8 |
| 1.2 | -5.39 | -13.69 | -5.25 | 32.59 | 46.64 | 55.45 | 4.331 | 5.183 | 63.04 | 68.4 |
| 1.3 | -4.90 | -13.08 | -10.46 | 26.77 | 45.25 | 48.39 | 3.985 | 5.036 | 66.36 | 67.6 |
| 1.4 | -2.52 | -14.67 | -11.27 | 22.71 | 43.61 | 40.02 | 3.688 | 4.805 | 68.19 | 66.0 |
| 1.5 | -0.03 | -17.48 | -8.79 | 20.60 | 39.83 | 34.43 | 3.467 | 4.560 | 69.32 | 64.3 |
| 1.6 | 1.90 | -18.71 | -6.48 | 19.51 | 33.73 | 32.17 | 3.297 | 4.317 | 70.01 | 63.0 |
| 1.7 | 3.48 | -16.94 | -6.04 | 18.93 | 27.81 | 31.10 | 3.182 | 4.077 | 70.25 | 61.8 |
| 1.8 | 4.84 | -13.49 | -6.60 | 18.84 | 24.16 | 29.24 | 3.125 | 3.853 | 70.30 | 60.6 |
| 1.9 | 5.88 | -10.22 | -6.42 | 19.29 | 22.97 | 26.67 | 3.136 | 3.663 | 70.55 | 59.1 |
| 2.0 | 6.38 | -8.41 | -5.20 | 20.19 | 23.41 | 24.92 | 3.206 | 3.562 | 72.20 | 58.2 |
| 2.1 | 6.22 | -8.54 | -4.31 | 21.24 | 23.99 | 24.64 | 3.254 | 3.578 | 76.15 | 58.4 |
| 2.2 | 5.52 | -9.70 | -4.75 | 22.20 | 23.38 | 24.74 | 3.213 | 3.647 | 81.33 | 59.2 |
| 2.3 | 4.32 | -10.52 | -5.99 | 23.05 | 21.77 | 24.08 | 3.103 | 3.701 | 86.27 | 60.2 |
| 2.4 | 2.50 | -10.84 | -7.18 | 23.50 | 20.11 | 22.66 | 2.959 | 3.732 | 90.79 | 60.9 |
| 2.5 | 0.45 | -11.21 | -8.03 | 23.10 | 18.44 | 20.69 | 2.775 | 3.737 | 94.69 | 61.6 |
| 2.6 | -1.17 | -11.42 | -8.17 | 22.09 | 16.29 | 18.38 | 2.571 | 3.679 | 96.94 | 61.9 |
| 2.7 | -2.52 | -10.85 | -7.42 | 21.10 | 13.91 | 16.34 | 2.402 | 3.564 | 97.52 | 61.6 |
| 2.8 | -4.15 | -9.55 | -6.26 | 19.75 | 12.03 | 15.12 | 2.273 | 3.438 | 97.57 | 60.7 |
| 2.9 | -5.27 | -8.07 | -5.32 | 17.40 | 10.88 | 14.67 | 2.167 | 3.303 | 97.10 | 59.4 |
| 3.0 | -5.00 | -6.76 | -4.95 | 15.00 | 10.26 | 14.53 | 2.099 | 3.159 | 96.05 | 57.7 |
| 3.1 | -4.06 | -5.71 | -5.05 | 13.63 | 9.93 | 14.21 | 2.072 | 3.038 | 95.47 | 56.0 |
| 3.2 | -3.45 | -4.87 | -5.21 | 13.03 | 9.74 | 13.50 | 2.049 | 2.951 | 95.71 | 54.7 |
| 3.3 | -3.27 | -4.20 | -5.12 | 12.51 | 9.68 | 12.59 | 2.017 | 2.875 | 96.17 | 53.6 |
| 3.4 | -3.23 | -3.80 | -4.75 | 11.82 | 9.69 | 11.75 | 1.980 | 2.800 | 96.50 | 52.7 |
| 3.5 | -3.05 | -3.58 | -4.21 | 10.96 | 9.56 | 11.14 | 1.942 | 2.717 | 96.40 | 51.6 |
| 3.6 | -2.59 | -3.35 | -3.64 | 10.11 | 9.27 | 10.79 | 1.918 | 2.622 | 95.66 | 50.1 |
| 3.7 | -1.87 | -3.01 | -3.22 | 9.52 | 8.97 | 10.68 | 1.922 | 2.529 | 94.83 | 48.5 |
| 3.8 | -1.13 | -2.61 | -3.00 | 9.31 | 8.74 | 10.63 | 1.946 | 2.456 | 94.61 | 47.1 |
| 3.9 | -0.57 | -2.16 | -2.91 | 9.39 | 8.62 | 10.52 | 1.977 | 2.405 | 95.08 | 46.0 |
| 4.0 | -0.24 | -1.73 | -2.81 | 9.61 | 8.68 | 10.37 | 2.011 | 2.375 | 96.29 | 45.3 |
| 4.1 | -0.18 | -1.48 | -2.72 | 9.88 | 8.88 | 10.27 | 2.041 | 2.371 | 98.54 | 45.2 |
| 4.2 | -0.38 | -1.44 | -2.73 | 10.00 | 9.08 | 10.24 | 2.046 | 2.389 | 101.69 | 45.4 |
| 4.3 | -0.64 | -1.55 | -2.90 | 9.83 | 9.15 | 10.14 | 2.020 | 2.403 | 104.74 | 45.8 |
| 4.4 | -0.68 | -1.64 | -3.09 | 9.45 | 9.07 | 9.86 | 1.978 | 2.391 | 106.63 | 45.8 |
| 4.5 | -0.44 | -1.65 | -3.15 | 9.15 | 8.94 | 9.49 | 1.951 | 2.357 | 107.49 | 45.4 |
| 4.6 | -0.10 | -1.65 | -3.12 | 9.13 | 8.86 | 9.17 | 1.946 | 2.326 | 108.45 | 44.9 |
| 4.7 | 0.09 | -1.68 | -3.09 | 9.37 | 8.75 | 8.89 | 1.946 | 2.313 | 110.17 | 44.8 |
| 4.8 | -0.01 | -1.68 | -3.03 | 9.68 | 8.55 | 8.56 | 1.936 | 2.307 | 112.22 | 44.9 |
| 4.9 | -0.35 | -1.51 | -2.85 | 9.82 | 8.35 | 8.25 | 1.920 | 2.293 | 113.90 | 44.7 |
| 5.0 | -0.71 | -1.22 | -2.58 | 9.67 | 8.32 | 8.08 | 1.913 | 2.272 | 115.15 | 44.2 |
| 5.1 | -0.86 | -0.94 | -2.35 | 9.34 | 8.56 | 8.08 | 1.922 | 2.253 | 116.46 | 43.7 |
| 5.2 | -0.73 | -0.88 | -2.24 | 9.08 | 9.05 | 8.19 | 1.947 | 2.253 | 118.74 | 43.6 |
| 5.3 | -0.51 | -1.28 | -2.27 | 9.06 | 9.60 | 8.32 | 1.967 | 2.286 | 122.79 | 44.1 |
| 5.4 | -0.40 | -2.06 | -2.40 | 9.27 | 9.75 | 8.41 | 1.958 | 2.335 | 127.80 | 45.0 |
| 5.5 | -0.46 | -2.73 | -2.57 | 9.56 | 9.40 | 8.46 | 1.926 | 2.373 | 132.26 | 46.0 |
| 5.6 | -0.66 | -3.03 | -2.84 | 9.84 | 8.94 | 8.54 | 1.895 | 2.402 | 136.34 | 46.8 |
| 5.7 | -0.97 | -3.23 | -3.31 | 10.10 | 8.62 | 8.52 | 1.859 | 2.441 | 141.04 | 47.8 |
| 5.8 | -1.42 | -3.50 | -3.85 | 10.38 | 8.25 | 8.17 | 1.799 | 2.482 | 145.91 | 49.2 |
| 5.9 | -2.13 | -3.63 | -4.15 | 10.53 | 7.70 | 7.55 | 1.718 | 2.501 | 149.55 | 50.3 |
| 6.0 | -2.94 | -3.45 | -4.12 | 10.34 | 7.19 | 6.96 | 1.640 | 2.489 | 151.36 | 50.7 |
| 6.1 | -3.56 | -3.15 | -3.95 | 9.90 | 6.98 | 6.56 | 1.586 | 2.463 | 152.29 | 50.6 |
| 6.2 | -4.02 | -2.95 | -3.80 | 9.42 | 6.99 | 6.34 | 1.549 | 2.448 | 153.83 | 50.5 |
| 6.3 | -4.45 | -2.93 | -3.75 | 8.91 | 7.09 | 6.16 | 1.509 | 2.447 | 156.25 | 50.9 |
| 6.4 | -4.79 | -3.07 | -3.74 | 8.26 | 7.19 | 5.95 | 1.457 | 2.447 | 158.74 | 51.5 |
| 6.5 | -4.90 | -3.37 | -3.68 | 7.54 | 7.19 | 5.72 | 1.399 | 2.437 | 160.55 | 52.1 |
| 6.6 | -4.80 | -3.71 | -3.60 | 6.95 | 7.00 | 5.54 | 1.344 | 2.417 | 161.69 | 52.6 |
| 6.7 | -4.66 | -3.98 | -3.55 | 6.52 | 6.71 | 5.41 | 1.297 | 2.396 | 162.72 | 52.9 |
| 6.8 | -4.53 | -4.19 | -3.55 | 6.21 | 6.35 | 5.28 | 1.250 | 2.378 | 163.87 | 53.3 |
| 6.9 | -4.46 | -4.33 | -3.57 | 5.98 | 5.90 | 5.11 | 1.201 | 2.359 | 164.95 | 53.8 |
| 7.0 | -4.52 | -4.33 | -3.58 | 5.73 | 5.43 | 4.92 | 1.147 | 2.337 | 165.80 | 54.4 |
| 7.1 | -4.60 | -4.20 | -3.58 | 5.32 | 5.03 | 4.69 | 1.088 | 2.304 | 165.83 | 54.9 |
| 7.2 | -4.48 | -4.03 | -3.51 | 4.83 | 4.72 | 4.46 | 1.036 | 2.254 | 164.46 | 55.0 |
| 7.3 | -4.19 | -3.84 | -3.39 | 4.49 | 4.48 | 4.28 | 1.006 | 2.195 | 162.40 | 54.4 |
| 7.4 | -3.92 | -3.65 | -3.30 | 4.35 | 4.34 | 4.18 | 0.998 | 2.149 | 161.18 | 53.6 |
| 7.5 | -3.80 | -3.53 | -3.28 | 4.31 | 4.28 | 4.08 | 0.993 | 2.127 | 161.66 | 53.2 |
| 7.6 | -3.83 | -3.52 | -3.30 | 4.20 | 4.21 | 3.92 | 0.970 | 2.119 | 163.20 | 53.6 |
| 7.7 | -3.87 | -3.54 | -3.26 | 3.93 | 4.05 | 3.70 | 0.926 | 2.102 | 164.02 | 54.4 |
| 7.8 | -3.75 | -3.52 | -3.15 | 3.59 | 3.82 | 3.48 | 0.881 | 2.061 | 162.94 | 54.7 |
| 7.9 | -3.48 | -3.41 | -2.99 | 3.35 | 3.60 | 3.33 | 0.854 | 2.006 | 160.65 | 54.2 |
| 8.0 | -3.21 | -3.28 | -2.84 | 3.29 | 3.44 | 3.24 | 0.849 | 1.957 | 158.70 | 53.1 |
| 8.1 | -3.07 | -3.17 | -2.70 | 3.35 | 3.32 | 3.20 | 0.855 | 1.926 | 158.11 | 52.1 |
| 8.2 | -3.10 | -3.07 | -2.61 | 3.39 | 3.21 | 3.20 | 0.854 | 1.913 | 158.96 | 51.8 |
| 8.3 | -3.23 | -2.96 | -2.59 | 3.26 | 3.10 | 3.20 | 0.836 | 1.905 | 160.26 | 52.2 |
| 8.4 | -3.26 | -2.85 | -2.62 | 2.97 | 3.01 | 3.15 | 0.807 | 1.887 | 160.64 | 52.7 |
| 8.5 | -3.12 | -2.74 | -2.64 | 2.69 | 2.94 | 3.04 | 0.780 | 1.856 | 159.86 | 52.9 |
| 8.6 | -2.92 | -2.65 | -2.62 | 2.51 | 2.89 | 2.90 | 0.761 | 1.819 | 158.58 | 52.6 |
| 8.7 | -2.73 | -2.58 | -2.54 | 2.40 | 2.86 | 2.79 | 0.752 | 1.784 | 157.30 | 52.0 |
| 8.8 | -2.55 | -2.53 | -2.47 | 2.33 | 2.83 | 2.72 | 0.749 | 1.754 | 156.46 | 51.3 |
| 8.9 | -2.38 | -2.52 | -2.44 | 2.29 | 2.79 | 2.67 | 0.745 | 1.733 | 156.31 | 50.8 |
| 9.0 | -2.24 | -2.52 | -2.43 | 2.27 | 2.70 | 2.59 | 0.736 | 1.713 | 156.30 | 50.6 |
| 9.1 | -2.12 | -2.47 | -2.39 | 2.27 | 2.59 | 2.48 | 0.725 | 1.689 | 155.82 | 50.2 |
| 9.2 | -2.01 | -2.40 | -2.34 | 2.28 | 2.50 | 2.39 | 0.719 | 1.663 | 155.03 | 49.7 |
| 9.3 | -1.91 | -2.31 | -2.29 | 2.33 | 2.44 | 2.30 | 0.719 | 1.639 | 154.52 | 49.0 |
| 9.4 | -1.87 | -2.24 | -2.23 | 2.40 | 2.42 | 2.20 | 0.721 | 1.623 | 154.59 | 48.5 |
| 9.5 | -1.89 | -2.21 | -2.14 | 2.45 | 2.41 | 2.12 | 0.721 | 1.612 | 155.20 | 48.2 |
| 9.6 | -1.94 | -2.21 | -2.04 | 2.45 | 2.38 | 2.07 | 0.717 | 1.605 | 156.21 | 48.2 |
| 9.7 | -2.00 | -2.23 | -1.96 | 2.41 | 2.31 | 2.06 | 0.706 | 1.601 | 157.42 | 48.5 |
| 9.8 | -2.05 | -2.22 | -1.93 | 2.32 | 2.22 | 2.04 | 0.688 | 1.594 | 158.34 | 48.9 |
| 9.9 | -2.05 | -2.18 | -1.91 | 2.19 | 2.12 | 2.01 | 0.667 | 1.579 | 158.45 | 49.4 |
| 10.0 | -2.00 | -2.13 | -1.89 | 2.08 | 2.04 | 1.95 | 0.650 | 1.558 | 157.91 | 49.5 |
| 10.1 | -1.93 | -2.08 | -1.85 | 2.02 | 1.97 | 1.90 | 0.639 | 1.536 | 157.27 | 49.3 |
| 10.2 | -1.87 | -2.02 | -1.82 | 1.97 | 1.90 | 1.86 | 0.630 | 1.517 | 156.81 | 49.1 |
| 10.5 | -1.73 | -1.84 | -1.75 | 1.87 | 1.77 | 1.70 | 0.608 | 1.465 | 155.86 | 48.6 |
| 11.0 | -1.79 | -1.70 | -1.50 | 1.63 | 1.57 | 1.40 | 0.549 | 1.400 | 156.10 | 49.6 |
| 11.5 | -1.66 | -1.56 | -1.26 | 1.30 | 1.38 | 1.26 | 0.497 | 1.320 | 153.81 | 50.0 |
| 12.0 | -1.31 | -1.34 | -1.07 | 0.94 | 1.14 | 1.18 | 0.453 | 1.203 | 146.27 | 49.2 |
| 12.5 | -1.04 | -1.16 | -0.97 | 0.88 | 0.98 | 1.14 | 0.447 | 1.121 | 142.04 | 46.9 |
| 13.0 | -0.85 | -0.99 | -0.91 | 0.79 | 0.90 | 0.96 | 0.422 | 1.045 | 137.74 | 45.9 |
| 13.5 | -0.67 | -0.82 | -0.77 | 0.77 | 0.78 | 0.81 | 0.410 | 0.959 | 131.21 | 43.6 |
| 14.0 | -0.57 | -0.64 | -0.56 | 0.68 | 0.70 | 0.76 | 0.409 | 0.869 | 123.31 | 40.4 |
| 14.5 | -0.39 | -0.53 | -0.48 | 0.63 | 0.67 | 0.72 | 0.420 | 0.803 | 118.05 | 36.9 |
| 15.0 | -0.35 | -0.36 | -0.34 | 0.61 | 0.62 | 0.64 | 0.427 | 0.728 | 110.64 | 33.4 |
| 15.5 | -0.16 | -0.31 | -0.22 | 0.62 | 0.65 | 0.67 | 0.477 | 0.676 | 106.24 | 27.7 |
| 16.0 | -0.13 | -0.21 | -0.19 | 0.67 | 0.62 | 0.67 | 0.500 | 0.652 | 105.81 | 25.3 |
| 16.5 | -0.11 | -0.19 | -0.16 | 0.67 | 0.66 | 0.68 | 0.514 | 0.647 | 108.26 | 24.2 |
| 17.0 | -0.12 | -0.15 | -0.11 | 0.63 | 0.60 | 0.61 | 0.501 | 0.613 | 105.54 | 23.8 |
| 17.5 | -0.08 | -0.07 | -0.06 | 0.59 | 0.55 | 0.61 | 0.508 | 0.574 | 101.86 | 22.0 |
| 18.0 | -0.05 | -0.10 | -0.05 | 0.53 | 0.60 | 0.57 | 0.502 | 0.564 | 102.93 | 22.0 |
| 18.5 | 0.00 | -0.02 | -0.02 | 0.49 | 0.55 | 0.58 | 0.514 | 0.527 | 98.84 | 20.1 |
| 19.0 | 0.05 | -0.03 | -0.01 | 0.44 | 0.48 | 0.52 | 0.491 | 0.489 | 94.09 | 20.2 |

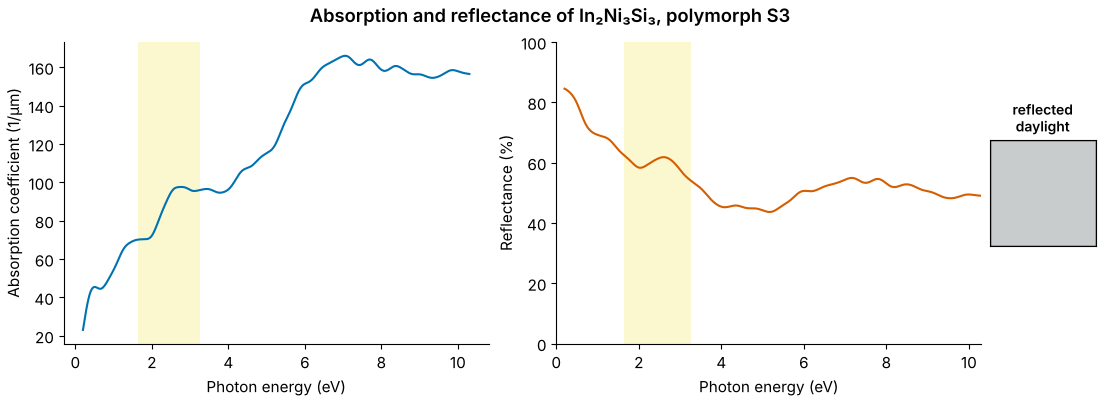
The absorption coefficient of the mean permittivity (left), and the reflectance face on as a mean over polarisations, smoothed by 0.05 eV (middle). Yellow marks the visible range. The square is the colour of reflected daylight.

Reflected daylight has the CIELAB coordinates L* 82, a* -1, b* -1, which is light grey.

#### Energy loss and films

A fast electron loses energy in proportion to −Im(1/ε), which peaks at a plasmon, where ε₁ passes through zero. A peak at which ε₁ stays far from zero comes from transitions between bands, and the main plasmon can lie above the range shown. Local fields, which are left out, move such peaks. The curve is highest near the end of its range, and isn't reliable there, since local fields can damp such a rise strongly and the calculated bands are running out.

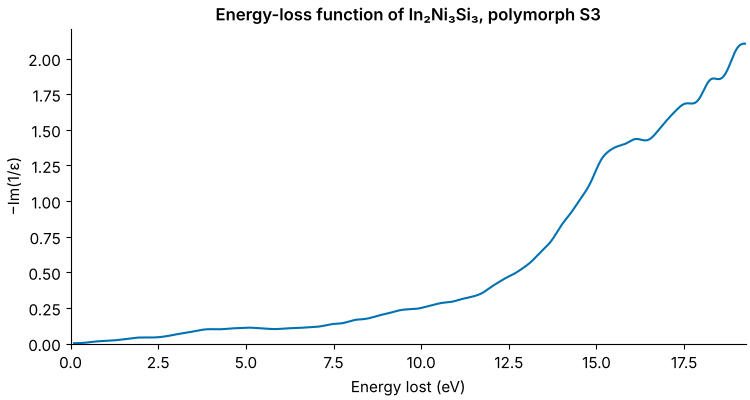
The loss function of the mean permittivity, as fast electrons would see it at small angles, smoothed by 0.1 eV.

A free-standing film of thickness d passes the share |(1 − r²) e^(iδ) / (1 − r² e^(2iδ))|² of the light, with r = (√ε − 1)/(√ε + 1) and δ = 2π √ε d/λ. The table gives it in %, for the mean permittivity.

| Wavelength (nm) | 5 nm | 20 nm | 50 nm |
| --- | --- | --- | --- |
| 193 | 36.9 | 3.6 | 0.0 |
| 248 | 40.8 | 7.0 | 0.2 |
| 355 | 45.2 | 9.0 | 0.6 |
| 405 | 43.2 | 8.2 | 0.5 |
| 486 | 36.0 | 6.0 | 0.4 |
| 589 | 37.8 | 7.6 | 0.8 |
| 656 | 41.2 | 8.9 | 1.1 |
| 1064 | 35.0 | 6.7 | 1.0 |
| 1550 | 38.6 | 8.3 | 1.6 |
| 2500 | 33.4 | 6.1 | 1.1 |

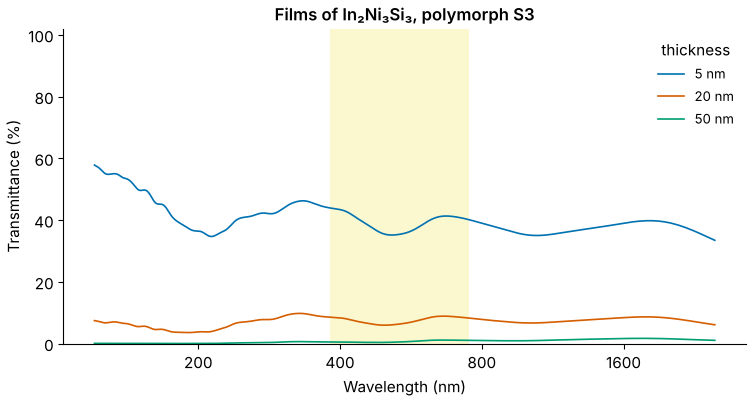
The transmittance of free-standing films of fine grains. Yellow marks the visible range.

#### Error bars

Each value was found again on each mesh alone. Its error bar is their standard deviation. The meshes are close to each other, and all have the same count along a₃, so that covers only part of the sampling's error, and not the smearing, the functional or the assumed damping.

|  | Value | 2×2×2 | 3×2×2 | 3×3×2 | ± |
| --- | --- | --- | --- | --- | --- |
| Plasma edge along x, where ε₁ first rises through zero (eV) | 0.85 | left out | 0.26 | 0.73 | 0.33 |
| Plasma energy of the free electrons, as a root mean square (eV) | 2.20 | left out | 1.64 | 2.65 | 0.72 |
| Least principal plasma energy (eV) | 0.99 | left out | 0.36 | 1.33 | 0.69 |
| Greatest principal plasma energy (eV) | 2.81 | left out | 2.74 | 3.33 | 0.41 |
| Reflectance at 193 nm (%) | 51.7 | 52.8 | 50.6 | 51.5 | 1.1 |
| Reflectance at 450 nm (%) | 61.2 | 61.5 | 62.0 | 60.3 | 0.9 |
| Reflectance at 589 nm (%) | 58.4 | 57.4 | 59.1 | 59.9 | 1.3 |
| Reflectance at 1550 nm (%) | 70.9 | 72.0 | 72.3 | 65.8 | 3.7 |

#### Limits

The filling is smeared by 0.2 eV, which lowers the plasma energy of a band not much wider than that. The error bars don't cover it.

Along an axis with only two k-points symmetry can cancel the velocity, so VASP's plasma energy along it is probably too low, and a value near zero isn't a result.

The plasma energy isn't converged with the k-mesh, and so neither is the infrared.

n, k, α, the loss function and the films use the plain mean of ε, which is rough wherever ε₁ has unlike signs along the axes.

## Molecular dynamics of In2Ni3Si3, polymorph S3

Classical molecular dynamics in a learned interatomic potential, by velocity Verlet with stochastic rescaling of the velocities and of the cell, which sample the constant-temperature, constant-pressure ensemble. It asks whether the structure survives heat, where it melts, and how its atoms move. The nuclei are classical, which overstates the heat capacity and the expansion of light or stiffly bound atoms near room temperature, and understates their motion. The potential has no explicit electrons. The runs last tens of picoseconds in small boxes, so surviving them shows that nothing happens quickly, and says nothing of slow decomposition.

### The box

Relaxed again in the learned potential, the cell has 64 atoms, with a = 3.765, b = 4.743 and c = 54.540 Å, α = 88.2°, β = 88.0° and γ = 90.0°. Its volume is 15.199 Å³ per atom, the same as in r²SCAN+rVV10. This is the smallest cell with its shortest edges, and all directions below refer to it.

| Atom | Element | x | y | z |
| --- | --- | --- | --- | --- |
| 1 | Si | 0.5696 | 0.4080 | 0.3222 |
| 2 | Si | 0.1528 | 0.0448 | 0.1550 |
| 3 | Si | 0.6404 | 0.5641 | 0.1799 |
| 4 | Si | 0.0819 | 0.8884 | 0.2974 |
| 5 | Si | 0.5923 | 0.1807 | 0.2766 |
| 6 | Si | 0.1299 | 0.2714 | 0.2008 |
| 7 | Si | 0.1660 | 0.5702 | 0.1286 |
| 8 | Si | 0.5563 | 0.8822 | 0.3488 |
| 9 | Si | 0.0442 | 0.3961 | 0.3731 |
| 10 | Si | 0.6782 | 0.0563 | 0.1039 |
| 11 | Si | 0.1890 | 0.3445 | 0.0824 |
| 12 | Si | 0.5332 | 0.1085 | 0.3952 |
| 13 | Si | 0.8095 | 0.0214 | 0.8470 |
| 14 | Si | 0.3928 | 0.6567 | 0.6798 |
| 15 | Si | 0.8804 | 0.1766 | 0.7046 |
| 16 | Si | 0.3220 | 0.5022 | 0.8222 |
| 17 | Si | 0.8324 | 0.7946 | 0.8013 |
| 18 | Si | 0.3700 | 0.8845 | 0.7255 |
| 19 | Si | 0.4060 | 0.1824 | 0.6532 |
| 20 | Si | 0.7963 | 0.4959 | 0.8736 |
| 21 | Si | 0.2841 | 0.0109 | 0.8980 |
| 22 | Si | 0.9181 | 0.6684 | 0.6289 |
| 23 | Si | 0.4291 | 0.9559 | 0.6069 |
| 24 | Si | 0.7733 | 0.7223 | 0.9197 |
| 25 | Ni | 0.0837 | 0.3840 | 0.2939 |
| 26 | Ni | 0.6386 | 0.0681 | 0.1834 |
| 27 | Ni | 0.0630 | 0.6442 | 0.3353 |
| 28 | Ni | 0.0632 | 0.1440 | 0.3350 |
| 29 | Ni | 0.1305 | 0.7542 | 0.1997 |
| 30 | Ni | 0.5917 | 0.6980 | 0.2777 |
| 31 | Ni | 0.6797 | 0.5471 | 0.1012 |
| 32 | Ni | 0.0426 | 0.9066 | 0.3764 |
| 33 | Ni | 0.6593 | 0.8085 | 0.1419 |
| 34 | Ni | 0.6591 | 0.3084 | 0.1424 |
| 35 | Ni | 0.5353 | 0.5920 | 0.3912 |
| 36 | Ni | 0.1873 | 0.8595 | 0.0857 |
| 37 | Ni | 0.3237 | 0.9981 | 0.8186 |
| 38 | Ni | 0.8787 | 0.6810 | 0.7082 |
| 39 | Ni | 0.3030 | 0.2581 | 0.8601 |
| 40 | Ni | 0.3032 | 0.7579 | 0.8598 |
| 41 | Ni | 0.3706 | 0.3671 | 0.7244 |
| 42 | Ni | 0.8318 | 0.3118 | 0.8023 |
| 43 | Ni | 0.9197 | 0.1579 | 0.6257 |
| 44 | Ni | 0.2826 | 0.5195 | 0.9010 |
| 45 | Ni | 0.8993 | 0.4205 | 0.6667 |
| 46 | Ni | 0.8991 | 0.9207 | 0.6670 |
| 47 | Ni | 0.7750 | 0.2062 | 0.9162 |
| 48 | Ni | 0.4271 | 0.4725 | 0.6109 |
| 49 | In | 0.6147 | 0.9564 | 0.2314 |
| 50 | In | 0.1075 | 0.4961 | 0.2460 |
| 51 | In | 0.9434 | 0.2961 | 0.5780 |
| 52 | In | 0.9940 | 0.9501 | 0.4748 |
| 53 | In | 0.0189 | 0.7678 | 0.4240 |
| 54 | In | 0.2112 | 0.1547 | 0.0347 |
| 55 | In | 0.7040 | 0.6777 | 0.0519 |
| 56 | In | 0.5095 | 0.3188 | 0.4432 |
| 57 | In | 0.8548 | 0.5695 | 0.7561 |
| 58 | In | 0.3476 | 0.1093 | 0.7707 |
| 59 | In | 0.4812 | 0.5316 | 0.5011 |
| 60 | In | 0.2331 | 0.6502 | 0.0014 |
| 61 | In | 0.2582 | 0.4026 | 0.9501 |
| 62 | In | 0.9684 | 0.1130 | 0.5273 |
| 63 | In | 0.4528 | 0.7451 | 0.5589 |
| 64 | In | 0.7503 | 0.9446 | 0.9663 |

It was repeated 3×2×1 times, which gives 384 atoms and a box 9.5 Å wide at its narrowest. The time step was 3 fs, set by the lightest atom.

### Heating until it flows

Three independent runs began at 100 K and were heated at 20 K/ps at zero pressure, with the cell free to change size and shape. The first run's table has every element. Each row is a mean over 2 ps. An element's order is the projection of its 20 strongest Bragg amplitudes on those of the crystal at rest, Re Σ F(hkl) F₀(hkl)* / Σ |F₀(hkl)|². Vibration lowers it gently, and melting takes it to 0. Its move is the mean squared shift, in Å², of its atoms' mean positions since two rows before. The order counts as lost from where its mean over the atoms stays under 0.25, which sliding layers or turning groups can bring about too. The box flows from where every element's move stays over 1.5 Å².

| T (K) | Enthalpy (meV/atom) | V (Å³/atom) | Si order | Ni order | In order | Mean order | Si move | Ni move | In move |
| --- | --- | --- | --- | --- | --- | --- | --- | --- | --- |
| 120 | 0.0 | 15.269 | 0.98 | 0.98 | 0.96 | 0.98 | 0.00 | 0.00 | 0.00 |
| 160 | 9.9 | 15.317 | 0.93 | 0.93 | 0.93 | 0.93 | 0.03 | 0.03 | 0.03 |
| 199 | 19.2 | 15.328 | 0.94 | 0.93 | 0.91 | 0.93 | 0.03 | 0.03 | 0.04 |
| 239 | 32.1 | 15.370 | 0.55 | 0.59 | 0.64 | 0.59 | 0.59 | 0.59 | 0.59 |
| 279 | 42.3 | 15.415 | 0.44 | 0.47 | 0.49 | 0.47 | 0.33 | 0.33 | 0.54 |
| 319 | 52.8 | 15.480 | 0.56 | 0.57 | 0.49 | 0.55 | 0.03 | 0.03 | 0.52 |
| 358 | 65.0 | 15.470 | 0.46 | 0.48 | 0.46 | 0.47 | 0.14 | 0.14 | 0.75 |
| 398 | 73.7 | 15.505 | 0.66 | 0.68 | 0.54 | 0.63 | 0.02 | 0.02 | 0.37 |
| 438 | 86.6 | 15.557 | 0.52 | 0.54 | 0.49 | 0.52 | 0.06 | 0.06 | 0.43 |
| 478 | 95.0 | 15.600 | 0.39 | 0.42 | 0.37 | 0.40 | 0.22 | 0.22 | 1.68 |
| 518 | 107.2 | 15.622 | 0.46 | 0.47 | 0.41 | 0.45 | 0.01 | 0.01 | 0.81 |
| 557 | 116.5 | 15.663 | 0.51 | 0.53 | 0.44 | 0.50 | 0.07 | 0.07 | 0.57 |
| 597 | 134.2 | 15.669 | 0.62 | 0.61 | 0.49 | 0.58 | 0.07 | 0.07 | 0.93 |
| 637 | 140.9 | 15.745 | 0.20 | 0.24 | 0.29 | 0.24 | 0.12 | 0.13 | 1.46 |
| 677 | 153.3 | 15.764 | 0.55 | 0.53 | 0.44 | 0.52 | 0.10 | 0.10 | 0.87 |
| 716 | 159.8 | 15.821 | 0.55 | 0.53 | 0.42 | 0.51 | 0.48 | 0.49 | 1.70 |
| 756 | 175.1 | 15.889 | 0.28 | 0.32 | 0.31 | 0.30 | 0.43 | 0.43 | 2.02 |
| 796 | 192.5 | 15.856 | 0.20 | 0.32 | 0.22 | 0.25 | 1.71 | 1.74 | 2.68 |
| 836 | 199.4 | 15.951 | 0.31 | 0.36 | 0.25 | 0.32 | 0.21 | 0.22 | 2.27 |
| 876 | 211.3 | 16.095 | 0.20 | 0.20 | 0.24 | 0.21 | 0.49 | 0.50 | 2.88 |
| 915 | 225.5 | 16.088 | 0.42 | 0.40 | 0.35 | 0.39 | 0.49 | 0.49 | 3.31 |
| 955 | 243.4 | 16.217 | 0.63 | 0.60 | 0.47 | 0.58 | 0.32 | 0.34 | 4.36 |
| 995 | 244.2 | 16.185 | 0.75 | 0.69 | 0.46 | 0.65 | 0.31 | 0.33 | 3.15 |
| 1035 | 261.3 | 16.329 | 0.57 | 0.52 | 0.37 | 0.50 | 0.42 | 0.43 | 3.72 |
| 1074 | 268.7 | 16.238 | 0.39 | 0.38 | 0.32 | 0.37 | 0.18 | 0.21 | 4.72 |
| 1114 | 282.7 | 16.382 | 0.51 | 0.46 | 0.34 | 0.45 | 0.16 | 0.18 | 3.71 |
| 1154 | 292.0 | 16.433 | 0.45 | 0.42 | 0.33 | 0.41 | 0.14 | 0.15 | 6.24 |
| 1194 | 313.1 | 16.450 | 0.35 | 0.32 | 0.25 | 0.31 | 0.68 | 0.70 | 7.07 |
| 1234 | 330.4 | 16.670 | 0.03 | 0.06 | 0.07 | 0.05 | 1.73 | 1.75 | 7.19 |
| 1273 | 336.3 | 16.705 | -0.02 | 0.02 | 0.00 | 0.00 | 1.16 | 1.16 | 8.22 |
| 1313 | 346.7 | 16.624 | -0.15 | -0.02 | -0.07 | -0.08 | 1.02 | 1.06 | 9.41 |
| 1353 | 380.5 | 16.719 | -0.09 | -0.02 | -0.02 | -0.05 | 1.36 | 1.45 | 10.36 |
| 1393 | 382.2 | 16.718 | -0.08 | 0.01 | 0.02 | -0.02 | 0.70 | 0.81 | 10.29 |
| 1433 | 398.1 | 16.802 | -0.06 | 0.00 | 0.01 | -0.02 | 0.61 | 0.76 | 8.28 |
| 1472 | 410.4 | 16.713 | -0.07 | -0.04 | 0.01 | -0.04 | 1.65 | 2.10 | 8.14 |
| 1512 | 426.3 | 16.905 | -0.10 | 0.00 | -0.01 | -0.04 | 2.56 | 2.74 | 8.96 |
| 1552 | 467.0 | 17.098 | -0.11 | 0.01 | -0.03 | -0.05 | 1.28 | 1.41 | 11.18 |
| 1592 | 490.2 | 17.091 | 0.05 | 0.09 | 0.02 | 0.06 | 0.84 | 1.19 | 14.97 |
| 1631 | 534.1 | 17.301 | 0.06 | 0.12 | 0.05 | 0.08 | 2.40 | 2.66 | 17.37 |
| 1671 | 588.1 | 17.535 | 0.07 | 0.08 | 0.08 | 0.08 | 5.92 | 5.24 | 16.29 |
| 1711 | 619.4 | 17.686 | 0.01 | 0.05 | 0.06 | 0.04 | 9.90 | 8.83 | 18.43 |
| 1751 | 616.8 | 17.513 | 0.02 | 0.03 | 0.06 | 0.03 | 12.31 | 11.99 | 20.03 |
| 1791 | 637.0 | 17.537 | 0.02 | 0.03 | 0.06 | 0.04 | 14.67 | 14.50 | 21.19 |

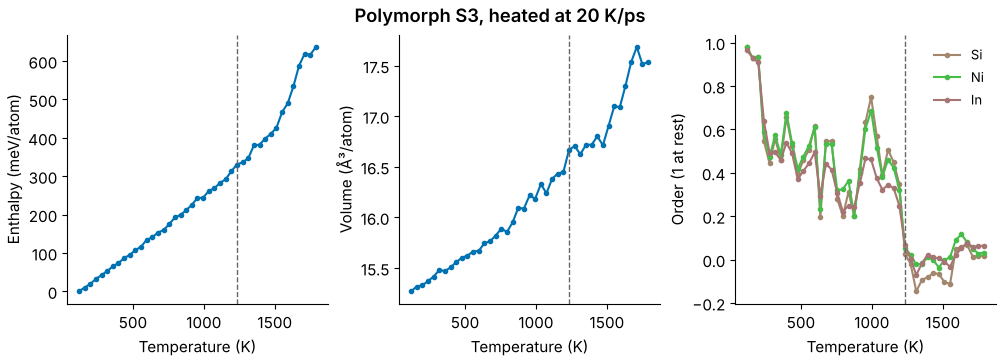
The enthalpy (from the first point), volume and each element's order as polymorph S3 is heated at 20 K/ps in the learned potential. The dashed line, at 1234 K, is where the order's mean over the atoms falls under 0.25 for good.

Heated at 20 K/ps, the crystal lost its order at about 1234 K, and all its atoms flowed from about 1631 K.

Another run, with the order's mean over the atoms, and the least move among the elements:

| T (K) | Enthalpy (meV/atom) | V (Å³/atom) | Mean order | Move |
| --- | --- | --- | --- | --- |
| 120 | 0.0 | 15.277 | 0.97 | 0.00 |
| 160 | 9.1 | 15.323 | 0.97 | 0.01 |
| 199 | 19.0 | 15.362 | 0.96 | 0.00 |
| 239 | 31.7 | 15.380 | 0.94 | 0.02 |
| 279 | 40.1 | 15.429 | 0.88 | 0.02 |
| 319 | 49.4 | 15.427 | 0.82 | 0.03 |
| 358 | 62.2 | 15.475 | 0.48 | 0.16 |
| 398 | 69.7 | 15.490 | 0.53 | 0.08 |
| 438 | 81.5 | 15.511 | 0.48 | 0.07 |
| 478 | 96.9 | 15.574 | 0.47 | 0.04 |
| 518 | 105.6 | 15.625 | 0.50 | 0.06 |
| 557 | 121.3 | 15.683 | 0.49 | 0.02 |
| 597 | 131.2 | 15.756 | 0.46 | 0.03 |
| 637 | 138.8 | 15.801 | 0.35 | 0.08 |
| 677 | 145.3 | 15.797 | 0.24 | 0.28 |
| 716 | 157.4 | 15.773 | 0.29 | 0.21 |
| 756 | 175.4 | 15.915 | 0.47 | 0.97 |
| 796 | 183.0 | 15.936 | 0.33 | 1.17 |
| 836 | 185.9 | 15.915 | 0.28 | 0.23 |
| 876 | 206.4 | 16.039 | 0.07 | 1.45 |
| 915 | 219.1 | 16.056 | 0.06 | 0.29 |
| 955 | 239.5 | 16.127 | 0.07 | 0.82 |
| 995 | 252.4 | 16.229 | 0.15 | 1.95 |
| 1035 | 256.5 | 16.271 | 0.15 | 0.47 |
| 1074 | 259.6 | 16.233 | 0.24 | 1.79 |
| 1114 | 279.2 | 16.364 | 0.13 | 0.12 |
| 1154 | 296.8 | 16.374 | 0.13 | 0.85 |
| 1194 | 310.3 | 16.443 | 0.05 | 1.91 |
| 1234 | 317.2 | 16.407 | 0.11 | 0.16 |
| 1273 | 326.7 | 16.444 | 0.15 | 0.67 |
| 1313 | 352.1 | 16.688 | 0.07 | 0.14 |
| 1353 | 380.6 | 16.704 | -0.04 | 2.18 |
| 1393 | 381.0 | 16.677 | -0.04 | 2.49 |
| 1433 | 398.5 | 16.747 | 0.00 | 1.85 |
| 1472 | 415.8 | 16.707 | 0.06 | 0.78 |
| 1512 | 407.9 | 16.723 | 0.03 | 0.50 |
| 1552 | 439.6 | 16.766 | 0.06 | 2.20 |
| 1592 | 514.3 | 17.082 | 0.07 | 2.49 |
| 1631 | 584.1 | 17.572 | 0.01 | 2.65 |
| 1671 | 579.7 | 17.419 | 0.02 | 7.37 |
| 1711 | 600.3 | 17.286 | 0.05 | 10.12 |

Another run, with the order's mean over the atoms, and the least move among the elements:

| T (K) | Enthalpy (meV/atom) | V (Å³/atom) | Mean order | Move |
| --- | --- | --- | --- | --- |
| 120 | 0.0 | 15.305 | 0.97 | 0.00 |
| 160 | 8.2 | 15.316 | 0.96 | 0.01 |
| 199 | 18.3 | 15.373 | 0.97 | 0.02 |
| 239 | 30.3 | 15.405 | 0.91 | 0.05 |
| 279 | 40.2 | 15.404 | 0.69 | 0.15 |
| 319 | 51.4 | 15.427 | 0.44 | 0.32 |
| 358 | 60.4 | 15.494 | 0.48 | 0.05 |
| 398 | 71.7 | 15.535 | 0.53 | 0.07 |
| 438 | 81.1 | 15.533 | 0.62 | 0.05 |
| 478 | 92.8 | 15.545 | 0.35 | 0.12 |
| 518 | 104.4 | 15.619 | 0.43 | 0.09 |
| 557 | 116.7 | 15.685 | 0.53 | 0.07 |
| 597 | 127.1 | 15.715 | 0.44 | 0.24 |
| 637 | 143.9 | 15.796 | 0.45 | 0.07 |
| 677 | 151.9 | 15.894 | 0.48 | 0.36 |
| 716 | 162.7 | 15.798 | 0.40 | 0.14 |
| 756 | 173.1 | 15.839 | 0.54 | 0.01 |
| 796 | 188.2 | 15.920 | 0.52 | 0.30 |
| 836 | 200.5 | 16.061 | 0.29 | 0.61 |
| 876 | 208.7 | 15.952 | 0.45 | 0.05 |
| 915 | 217.9 | 16.081 | 0.43 | 0.54 |
| 955 | 228.3 | 16.106 | 0.36 | 0.08 |
| 995 | 243.6 | 16.182 | 0.62 | 0.42 |
| 1035 | 256.8 | 16.186 | 0.64 | 0.74 |
| 1074 | 263.8 | 16.262 | 0.63 | 0.04 |
| 1114 | 281.8 | 16.332 | 0.46 | 0.27 |
| 1154 | 296.9 | 16.393 | 0.32 | 0.31 |
| 1194 | 304.2 | 16.418 | 0.35 | 0.12 |
| 1234 | 321.6 | 16.403 | 0.30 | 0.07 |
| 1273 | 335.4 | 16.460 | 0.33 | 0.12 |
| 1313 | 353.1 | 16.663 | 0.38 | 0.07 |
| 1353 | 370.2 | 16.668 | 0.32 | 0.09 |
| 1393 | 392.1 | 16.750 | 0.38 | 0.12 |
| 1433 | 400.7 | 16.717 | 0.43 | 0.33 |
| 1472 | 401.2 | 16.712 | 0.40 | 0.99 |
| 1512 | 425.1 | 16.771 | 0.32 | 1.11 |
| 1552 | 468.4 | 17.023 | 0.15 | 1.24 |
| 1592 | 501.7 | 17.180 | 0.00 | 2.60 |
| 1631 | 539.7 | 17.316 | 0.00 | 3.44 |
| 1671 | 594.0 | 17.437 | 0.02 | 6.76 |
| 1711 | 617.0 | 17.409 | 0.04 | 11.10 |
| 1751 | 646.5 | 17.643 | 0.02 | 13.18 |

Read in the same way, the runs give:

| Run | Order lost (K) | Flows (K) |
| --- | --- | --- |
| 1 | 1234 | 1631 |
| 2 | 876 | 1552 |
| 3 | 1552 | 1592 |

Over 3 independent heating runs the order was lost at 1220 ± 195 K. That error is the runs' scatter, and leaves out the potential's own. It is the standard error of the mean, or half the step between rows if that is larger.

It lost its order well before it flowed. So there is no melting point, and the heating gives only an upper bound on where this structure survives.

### Runs at fixed temperatures

Independent runs began from the crystal at rest. Each settled for 10 ps and was measured for 20 ps at zero pressure, and then ran for 20 ps in its mean cell with a weak thermostat, so that the vibrations are undisturbed. The temperatures were chosen from the runs above. The enthalpy is measured from the crystal at rest, and errors are from five blocks.

| T set (K) | T found (K) | Enthalpy (meV/atom) | V (Å³/atom) | a (Å) | b (Å) | c (Å) | α (°) | β (°) | γ (°) |
| --- | --- | --- | --- | --- | --- | --- | --- | --- | --- |
| 300 | 300 | 78.9 ± 0.3 | 15.436 ± 0.006 | 3.776 ± 0.002 | 4.757 ± 0.002 | 55.014 ± 0.036 | 89.47 ± 0.35 | 90.02 ± 0.10 | 90.00 ± 0.04 |
| 475 | 471 | 125.6 ± 1.7 | 15.620 ± 0.017 | 3.779 ± 0.002 | 4.759 ± 0.002 | 55.813 ± 0.039 | 93.03 ± 0.82 | 86.20 ± 0.06 | 89.97 ± 0.03 |
| 650 | 651 | 176.1 ± 1.7 | 15.790 ± 0.024 | 3.792 ± 0.003 | 4.776 ± 0.004 | 55.972 ± 0.114 | 85.54 ± 0.20 | 90.24 ± 0.33 | 90.02 ± 0.04 |
| 800 | 790 | 217.2 ± 2.3 | 15.957 ± 0.007 | 3.809 ± 0.004 | 4.780 ± 0.003 | 56.103 ± 0.055 | 90.71 ± 0.40 | 90.43 ± 0.18 | 89.97 ± 0.06 |
| 975 | 982 | 273.4 ± 1.5 | 16.102 ± 0.026 | 3.820 ± 0.003 | 4.799 ± 0.003 | 56.686 ± 0.115 | 91.11 ± 0.33 | 82.82 ± 0.19 | 90.03 ± 0.06 |

A run that is still changing shows a drift. These are successive tenths of each measured stretch, as the enthalpy in meV per atom and V in Å³ per atom.

| Tenth | 300 K | 475 K | 650 K | 800 K | 975 K |
| --- | --- | --- | --- | --- | --- |
| 1 | 80.3, 15.452 | 131.9, 15.621 | 172.0, 15.827 | 222.4, 15.949 | 271.9, 16.194 |
| 2 | 78.2, 15.424 | 127.9, 15.660 | 171.6, 15.823 | 226.2, 15.944 | 271.6, 16.130 |
| 3 | 78.8, 15.403 | 128.4, 15.694 | 174.4, 15.715 | 222.8, 15.925 | 278.6, 16.219 |
| 4 | 78.7, 15.427 | 124.5, 15.661 | 170.0, 15.697 | 214.1, 15.974 | 276.6, 16.086 |
| 5 | 80.1, 15.455 | 125.1, 15.576 | 176.3, 15.781 | 206.1, 15.923 | 277.7, 16.022 |
| 6 | 77.1, 15.439 | 124.7, 15.639 | 178.3, 15.806 | 215.2, 16.035 | 273.7, 16.078 |
| 7 | 78.9, 15.439 | 126.8, 15.609 | 177.8, 15.865 | 223.5, 15.952 | 270.2, 16.042 |
| 8 | 77.4, 15.458 | 126.9, 15.567 | 182.4, 15.822 | 213.9, 15.927 | 267.4, 16.027 |
| 9 | 79.0, 15.436 | 119.2, 15.568 | 176.7, 15.764 | 212.2, 15.988 | 274.9, 16.093 |
| 10 | 80.4, 15.430 | 120.4, 15.606 | 181.8, 15.801 | 216.0, 15.953 | 271.7, 16.126 |

Straight lines were put through the runs at 300 and 475 K. They take the two coldest runs, and further ones for as long as the framework stands, no element diffuses and the relaxed frame stays within 3 meV per atom of the coldest's (below). A line's slope is Σ (T − T̄) y / Σ (T − T̄)², where T is the temperature found and Σ (T − T̄)² = 14620 K². With y = ln V, the volume's expansion is 1.012/14620 = 69 ± 7 × 10⁻⁶/K. The same for a, b and c gives 6 ± 4, 3 ± 3 and 84 ± 6 × 10⁻⁶/K. With y the enthalpy in meV, the heat capacity is 3992/14620 = 0.2731 meV/K per atom, or 3.17 ± 0.11 k. The errors are from the blocks' errors, or from the points' scatter about the line where that is larger. These are means over that range with classical nuclei, and a classical harmonic crystal has exactly 3 k. Here Si's order falls from 0.62 to 0.29, In's order falls from 0.52 to 0.23 and a part of the box shifted at 475 K, so the slopes need not be those of the undisturbed crystal at 300 K.

### Whether it survives

The last frame of each run was relaxed at 0 K, cell and all. A crystal that only vibrated returns to its starting energy, one that gathered defects ends above it, and an end below it is a lower structure or distortion that this box can hold. The framework counts as standing if the order's mean over the atoms is over 0.2 and some element's is over 0.3.

| T (K) | Si order | Ni order | In order | Mean order | Relaxed energy (meV/atom) | Relaxed V (Å³/atom) | Atoms off their sites |
| --- | --- | --- | --- | --- | --- | --- | --- |
| 300 | 0.62 | 0.64 | 0.52 | 0.60 | -0.2 | 15.172 | 12 Si, 12 Ni, 45 In |
| 475 | 0.29 | 0.40 | 0.23 | 0.32 | 0.0 | 15.201 | 84 Si, 84 Ni, 62 In |
| 650 | 0.07 | 0.23 | 0.09 | 0.13 | -0.1 | 15.162 | 108 Si, 108 Ni, 71 In |
| 800 | 0.57 | 0.56 | 0.47 | 0.54 | -0.2 | 15.174 | 12 Si, 12 Ni, 45 In |
| 975 | 0.15 | -0.03 | 0.18 | 0.09 | 1.5 | 15.178 | 108 Si, 108 Ni, 68 In |

The framework stood for 50 ps at 300, 475 and 800 K. It lost most or all of its order at 650 and 975 K, whether by melting, by groups that turn or slide, or by a change of structure. That from 975 K ended 1.5 meV per atom above the starting structure, with 284 atoms more than 0.7 Å from any starting site of their element. That from 475 K ended level with the starting structure, with 230 atoms more than 0.7 Å from any starting site of their element, and 300, 650 and 800 K gave such a state too. At 475 K a fifth or more of every element ended over 2 Å from its start, as when a layer or chain slides or a part of the box changes its form. Most Si atoms were at some time over 1 Å from their first site at 800 K, though no D was resolved. Wide swings, groups that turn or tilt, and a few hops can each do that. Most Ni atoms were at some time over 1 Å from their first site at 800 K, though no D was resolved. Wide swings, groups that turn or tilt, and a few hops can each do that. In diffused through the standing framework at 800 K, with D = 8.8 × 10⁻⁶ cm²/s at 800 K. In changed place at 300 K without travelling far, whether by hops, by groups that turn or by a part that slid.

Lost order needn't be melting: an element whose atoms stay, or that keeps a reflection well above chance (2/√atoms), is still ordered, as when groups turn or layers or chains slide. Its size is the Bragg amplitude per atom, at most 1, over three frames from the last fifth of the run, and only reflections over chance or 0.5 at rest are searched.

| T (K) | element | atoms | beyond 2 Å | beyond 6 Å | its strongest reflection | at rest | at the end | chance can give |
| --- | --- | --- | --- | --- | --- | --- | --- | --- |
| 650 | Si | 144 | 0 | 0 | 1 1 -6 | 0.48 | 0.72 | 0.17 |
| 650 | Ni | 144 | 0 | 0 | 1 2 11 | 0.59 | 0.69 | 0.17 |
| 650 | In | 96 | 21 | 13 | 1 1 -6 | 0.64 | 0.66 | 0.20 |
| 975 | Si | 144 | 0 | 0 | 0 1 16 | 0.80 | 0.71 | 0.17 |
| 975 | Ni | 144 | 1 | 0 | 0 0 21 | 0.66 | 0.63 | 0.17 |
| 975 | In | 96 | 61 | 29 | 0 0 4 | 0.55 | 0.53 | 0.20 |

### Thermal motion

The atoms' paths were followed over the last 40 ps of each run.

The mean squared displacement of Si, in Å²:

| Time (ps) | 300 K | 475 K | 650 K | 800 K | 975 K |
| --- | --- | --- | --- | --- | --- |
| 0.05 | 0.037 | 0.061 | 0.083 | 0.101 | 0.127 |
| 0.10 | 0.038 | 0.068 | 0.095 | 0.116 | 0.154 |
| 0.15 | 0.045 | 0.080 | 0.111 | 0.130 | 0.174 |
| 0.26 | 0.048 | 0.095 | 0.125 | 0.144 | 0.195 |
| 0.46 | 0.059 | 0.133 | 0.160 | 0.174 | 0.234 |
| 0.77 | 0.074 | 0.189 | 0.220 | 0.229 | 0.299 |
| 1.33 | 0.074 | 0.229 | 0.267 | 0.306 | 0.385 |
| 2.29 | 0.087 | 0.324 | 0.317 | 0.438 | 0.575 |
| 3.98 | 0.085 | 0.570 | 0.373 | 0.576 | 0.928 |
| 6.02 | 0.101 | 0.915 | 0.357 | 0.709 | 1.243 |
| 8.01 | 0.092 | 1.278 | 0.288 | 0.913 | 1.411 |
| 10.00 | 0.093 | 1.583 | 0.276 | 0.871 | 1.424 |
| 11.98 | 0.098 | 2.128 | 0.353 | 0.877 | 1.221 |
| 13.97 | 0.092 | 2.791 | 0.395 | 0.873 | 1.015 |
| 16.01 | 0.095 | 3.619 | 0.364 | 0.828 | 0.960 |

The mean squared displacement of Ni, in Å²:

| Time (ps) | 300 K | 475 K | 650 K | 800 K | 975 K |
| --- | --- | --- | --- | --- | --- |
| 0.05 | 0.025 | 0.041 | 0.056 | 0.067 | 0.085 |
| 0.10 | 0.051 | 0.085 | 0.117 | 0.140 | 0.180 |
| 0.15 | 0.056 | 0.098 | 0.137 | 0.163 | 0.215 |
| 0.26 | 0.051 | 0.098 | 0.132 | 0.154 | 0.212 |
| 0.46 | 0.064 | 0.140 | 0.171 | 0.187 | 0.256 |
| 0.77 | 0.078 | 0.194 | 0.229 | 0.242 | 0.323 |
| 1.33 | 0.078 | 0.234 | 0.277 | 0.321 | 0.411 |
| 2.29 | 0.092 | 0.330 | 0.325 | 0.453 | 0.612 |
| 3.98 | 0.090 | 0.576 | 0.384 | 0.592 | 0.966 |
| 6.02 | 0.105 | 0.923 | 0.366 | 0.722 | 1.289 |
| 8.01 | 0.097 | 1.281 | 0.297 | 0.929 | 1.444 |
| 10.00 | 0.100 | 1.592 | 0.281 | 0.873 | 1.470 |
| 11.98 | 0.101 | 2.136 | 0.360 | 0.885 | 1.256 |
| 13.97 | 0.099 | 2.801 | 0.408 | 0.889 | 1.050 |
| 16.01 | 0.100 | 3.623 | 0.370 | 0.843 | 0.999 |

The mean squared displacement of In, in Å²:

| Time (ps) | 300 K | 475 K | 650 K | 800 K | 975 K |
| --- | --- | --- | --- | --- | --- |
| 0.05 | 0.017 | 0.028 | 0.038 | 0.044 | 0.056 |
| 0.10 | 0.054 | 0.090 | 0.121 | 0.143 | 0.179 |
| 0.15 | 0.091 | 0.155 | 0.209 | 0.252 | 0.316 |
| 0.26 | 0.139 | 0.252 | 0.334 | 0.421 | 0.537 |
| 0.46 | 0.201 | 0.396 | 0.507 | 0.668 | 0.873 |
| 0.77 | 0.273 | 0.575 | 0.720 | 0.982 | 1.312 |
| 1.33 | 0.337 | 0.758 | 0.987 | 1.453 | 2.011 |
| 2.29 | 0.420 | 1.003 | 1.369 | 2.174 | 3.179 |
| 3.98 | 0.554 | 1.460 | 2.038 | 3.250 | 5.326 |
| 6.02 | 0.745 | 1.885 | 2.659 | 4.576 | 7.775 |
| 8.01 | 0.917 | 2.359 | 3.242 | 5.883 | 10.111 |
| 10.00 | 1.063 | 2.810 | 3.957 | 6.856 | 12.181 |
| 11.98 | 1.215 | 3.435 | 4.697 | 7.812 | 13.904 |
| 13.97 | 1.306 | 4.091 | 5.350 | 8.730 | 15.742 |
| 16.01 | 1.545 | 4.941 | 6.178 | 9.706 | 17.920 |

U is the variance of an atom's position along one direction, for the atoms that kept to one site, with their mean position over each picosecond within 1 Å of it, and B = 8π²U is the thermal factor that diffraction would measure. Their errors are from the scatter among copies of one site, and from how far the run was off its temperature, and are doubled, since the copies don't move independently. The counts and the furthest move compare an atom's mean position in the last picosecond with that in the first, so they leave out vibration and fast turning. D is a sixth of the slope of the mean squared displacement, between a tenth and four tenths of the run. It is resolved if it's over three times its error, from resampling the atoms, and ten atoms went beyond 2 Å, or if it's over twice its error and five went beyond 6 Å. The element then diffuses if two went beyond 6 Å, and otherwise D is an upper limit. Short of that, it changes place if any atom went beyond 2 Å, and strays if over a quarter of its atoms didn't keep to one site. Otherwise it vibrates, off its site if half its atoms ended over 0.5 Å from any. The box counts as shifted if a fifth of every element went beyond 2 Å, or lay off its sites once relaxed (half, if that changed the energy by over 1.5 meV per atom). U and B are then upper limits, and only an element that went half as far again as any other gets a D. A run that lost its order gets no D, which would not be this crystal's.

| T (K) | Element | Atoms | Kept one site | Median from a site (Å) | U (Å²) | B (Å²) | Over 2 Å | Over 6 Å | Furthest (Å) | D (cm²/s) | Verdict |
| --- | --- | --- | --- | --- | --- | --- | --- | --- | --- | --- | --- |
| 300 | Si | 144 | 114 | 0.47 | 0.0148 ± 0.0001 | 1.16 ± 0.01 | 0 | 0 | 0.3 | not resolved | vibrates |
| 300 | Ni | 144 | 113 | 0.46 | 0.0155 ± 0.0001 | 1.22 ± 0.01 | 0 | 0 | 0.3 | not resolved | vibrates |
| 300 | In | 96 | 46 | 0.61 | 0.0311 ± 0.0012 | 2.45 ± 0.09 | 18 | 1 | 6.1 | at most 1.31e-6 ± 2.72e-7 | changes place |
| 475 | Si | 144 | 9 | 0.71 | at most 0.0948 | at most 7.48 | 72 | 0 | 5.4 | not given | box shifted |
| 475 | Ni | 144 | 12 | 0.71 | at most 0.0925 | at most 7.31 | 72 | 0 | 5.4 | not given | box shifted |
| 475 | In | 96 | 1 | 1.05 | none | none | 55 | 2 | 7.1 | not given | box shifted |
| 650 | Si | 144 | 13 | 0.97 | at most 0.0453 | at most 3.58 | 0 | 0 | 0.7 | not given | order lost |
| 650 | Ni | 144 | 12 | 0.96 | at most 0.0490 | at most 3.87 | 0 | 0 | 0.7 | not given | order lost |
| 650 | In | 96 | 7 | 1.25 | at most 0.0850 | at most 6.71 | 21 | 13 | 16.3 | not given | order lost |
| 800 | Si | 144 | 0 | 0.41 | none | none | 0 | 0 | 0.6 | not resolved | strays |
| 800 | Ni | 144 | 0 | 0.42 | none | none | 0 | 0 | 0.6 | not resolved | strays |
| 800 | In | 96 | 0 | 0.55 | none | none | 40 | 14 | 12.5 | 8.81e-6 ± 1.36e-6 | diffuses |
| 975 | Si | 144 | 0 | 1.21 | none | none | 0 | 0 | 1.4 | not given | order lost |
| 975 | Ni | 144 | 0 | 1.22 | none | none | 1 | 0 | 2.1 | not given | order lost |
| 975 | In | 96 | 0 | 1.34 | none | none | 61 | 29 | 23.7 | not given | order lost |

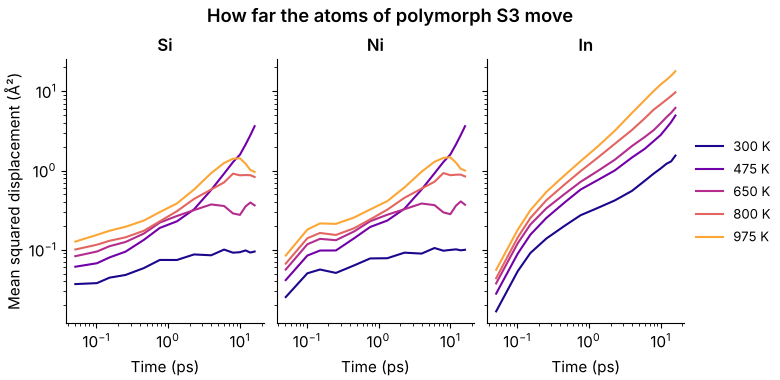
Each element's mean squared displacement against time in polymorph S3, with no defects put in. A level line is bounded motion, such as vibration or a group's turning, and one that keeps rising is hopping, diffusion or the sliding of layers or chains, or, in a run that lost its order, flow.

### Radial distributions

g(r) is the density of one element's atoms at a distance r from another's, over their mean density. It was gathered in the mean cell in steps of 0.05 Å, and is printed in steps of 0.1 Å from the first that isn't empty.

At 300 K:

| r (Å) | Si–Si | Si–Ni | Si–In | Ni–Ni | Ni–In | In–In |
| --- | --- | --- | --- | --- | --- | --- |
| 2.15 | 0 | 0.50 | 0 | 0 | 0 | 0 |
| 2.25 | 0 | 6.54 | 0 | 0.22 | 0 | 0 |
| 2.35 | 0.04 | 13.04 | 0 | 2.70 | 0 | 0 |
| 2.45 | 0.87 | 8.20 | 0 | 5.23 | 0.04 | 0 |
| 2.55 | 3.04 | 2.69 | 0.08 | 5.77 | 0.53 | 0 |
| 2.65 | 3.49 | 0.74 | 0.54 | 2.68 | 1.96 | 0 |
| 2.75 | 2.53 | 0.37 | 1.15 | 0.63 | 2.58 | 0.22 |
| 2.85 | 1.46 | 0.23 | 1.47 | 0.07 | 1.69 | 1.74 |
| 2.95 | 0.60 | 0.12 | 1.46 | 0.01 | 0.78 | 4.20 |
| 3.05 | 0.59 | 0.05 | 0.81 | 0 | 0.33 | 5.42 |
| 3.15 | 1.37 | 0.01 | 0.34 | 0 | 0.15 | 5.33 |
| 3.25 | 2.58 | 0 | 0.26 | 0.02 | 0.11 | 4.43 |
| 3.35 | 3.44 | 0 | 0.40 | 0.11 | 0.05 | 3.48 |
| 3.45 | 2.80 | 0.02 | 0.43 | 0.41 | 0.05 | 2.65 |
| 3.55 | 1.11 | 0.14 | 0.27 | 0.98 | 0.03 | 2.06 |
| 3.65 | 0.90 | 0.41 | 0.13 | 1.83 | 0.02 | 1.97 |
| 3.75 | 1.96 | 0.58 | 0.12 | 2.80 | 0.01 | 2.08 |
| 3.85 | 1.48 | 0.58 | 0.30 | 2.72 | 0.01 | 1.79 |
| 3.95 | 0.98 | 0.95 | 0.72 | 1.63 | 0.01 | 1.33 |
| 4.05 | 1.38 | 1.71 | 1.14 | 0.97 | 0.02 | 1.01 |
| 4.15 | 1.21 | 2.27 | 1.17 | 1.21 | 0.06 | 0.84 |
| 4.25 | 0.69 | 3.01 | 0.82 | 1.83 | 0.24 | 0.82 |
| 4.35 | 0.53 | 3.97 | 0.61 | 2.54 | 0.65 | 0.85 |
| 4.45 | 0.53 | 4.00 | 0.75 | 2.92 | 1.17 | 0.90 |
| 4.55 | 1.19 | 2.64 | 0.93 | 2.61 | 1.58 | 1.07 |
| 4.65 | 2.61 | 1.11 | 0.97 | 2.08 | 1.69 | 1.33 |

At 475 K:

| r (Å) | Si–Si | Si–Ni | Si–In | Ni–Ni | Ni–In | In–In |
| --- | --- | --- | --- | --- | --- | --- |
| 2.05 | 0 | 0.05 | 0 | 0 | 0 | 0 |
| 2.15 | 0 | 1.19 | 0 | 0.01 | 0 | 0 |
| 2.25 | 0 | 6.99 | 0 | 0.43 | 0 | 0 |
| 2.35 | 0.17 | 11.27 | 0 | 2.74 | 0 | 0 |
| 2.45 | 1.12 | 7.89 | 0 | 5.10 | 0.12 | 0 |
| 2.55 | 2.81 | 3.34 | 0.14 | 5.00 | 0.79 | 0 |
| 2.65 | 3.09 | 1.18 | 0.55 | 2.87 | 1.79 | 0.06 |
| 2.75 | 2.47 | 0.43 | 1.05 | 0.99 | 2.14 | 0.51 |
| 2.85 | 1.48 | 0.20 | 1.27 | 0.25 | 1.58 | 2.07 |
| 2.95 | 0.92 | 0.13 | 1.20 | 0.04 | 0.83 | 3.86 |
| 3.05 | 0.91 | 0.07 | 0.84 | 0.02 | 0.42 | 4.70 |
| 3.15 | 1.53 | 0.03 | 0.58 | 0.03 | 0.19 | 4.70 |
| 3.25 | 2.42 | 0.01 | 0.45 | 0.09 | 0.13 | 4.16 |
| 3.35 | 2.95 | 0.01 | 0.42 | 0.22 | 0.08 | 3.66 |
| 3.45 | 2.54 | 0.07 | 0.40 | 0.48 | 0.05 | 2.88 |
| 3.55 | 1.53 | 0.16 | 0.29 | 0.98 | 0.05 | 2.38 |
| 3.65 | 1.22 | 0.36 | 0.22 | 1.77 | 0.04 | 2.22 |
| 3.75 | 1.67 | 0.53 | 0.21 | 2.53 | 0.03 | 1.90 |
| 3.85 | 1.51 | 0.68 | 0.39 | 2.52 | 0.03 | 1.78 |
| 3.95 | 1.16 | 1.06 | 0.63 | 1.80 | 0.03 | 1.43 |
| 4.05 | 1.28 | 1.66 | 0.91 | 1.30 | 0.06 | 1.15 |
| 4.15 | 1.09 | 2.26 | 0.98 | 1.30 | 0.15 | 0.99 |
| 4.25 | 0.78 | 3.03 | 0.82 | 1.82 | 0.37 | 0.88 |
| 4.35 | 0.60 | 3.68 | 0.68 | 2.41 | 0.67 | 0.88 |
| 4.45 | 0.68 | 3.66 | 0.74 | 2.68 | 1.03 | 0.92 |
| 4.55 | 1.32 | 2.67 | 0.86 | 2.49 | 1.33 | 0.98 |
| 4.65 | 2.27 | 1.40 | 0.85 | 2.19 | 1.45 | 1.10 |

At 650 K:

| r (Å) | Si–Si | Si–Ni | Si–In | Ni–Ni | Ni–In | In–In |
| --- | --- | --- | --- | --- | --- | --- |
| 2.05 | 0 | 0.09 | 0 | 0 | 0 | 0 |
| 2.15 | 0 | 1.67 | 0 | 0.02 | 0 | 0 |
| 2.25 | 0.01 | 6.62 | 0 | 0.49 | 0 | 0 |
| 2.35 | 0.28 | 10.37 | 0 | 2.68 | 0.02 | 0 |
| 2.45 | 1.27 | 7.68 | 0.02 | 4.99 | 0.18 | 0 |
| 2.55 | 2.56 | 3.78 | 0.15 | 4.68 | 0.83 | 0.01 |
| 2.65 | 2.95 | 1.53 | 0.58 | 2.88 | 1.65 | 0.11 |
| 2.75 | 2.33 | 0.60 | 0.95 | 1.27 | 1.88 | 0.68 |
| 2.85 | 1.63 | 0.26 | 1.17 | 0.38 | 1.48 | 2.20 |
| 2.95 | 1.05 | 0.15 | 1.15 | 0.10 | 0.98 | 3.70 |
| 3.05 | 0.99 | 0.09 | 0.90 | 0.04 | 0.55 | 4.40 |
| 3.15 | 1.47 | 0.05 | 0.62 | 0.06 | 0.28 | 4.63 |
| 3.25 | 2.26 | 0.03 | 0.46 | 0.12 | 0.15 | 4.03 |
| 3.35 | 2.79 | 0.04 | 0.39 | 0.26 | 0.12 | 3.54 |
| 3.45 | 2.56 | 0.08 | 0.41 | 0.51 | 0.06 | 2.88 |
| 3.55 | 1.77 | 0.19 | 0.32 | 1.01 | 0.04 | 2.48 |
| 3.65 | 1.38 | 0.34 | 0.25 | 1.63 | 0.04 | 2.16 |
| 3.75 | 1.48 | 0.51 | 0.26 | 2.22 | 0.03 | 2.01 |
| 3.85 | 1.55 | 0.68 | 0.39 | 2.34 | 0.03 | 1.68 |
| 3.95 | 1.23 | 1.04 | 0.59 | 1.93 | 0.03 | 1.55 |
| 4.05 | 1.23 | 1.65 | 0.84 | 1.54 | 0.07 | 1.27 |
| 4.15 | 1.12 | 2.27 | 0.94 | 1.51 | 0.15 | 1.10 |
| 4.25 | 0.81 | 2.97 | 0.86 | 1.82 | 0.34 | 0.96 |
| 4.35 | 0.63 | 3.47 | 0.76 | 2.30 | 0.65 | 0.93 |
| 4.45 | 0.73 | 3.38 | 0.74 | 2.51 | 0.96 | 0.99 |
| 4.55 | 1.30 | 2.66 | 0.82 | 2.37 | 1.24 | 0.98 |
| 4.65 | 2.03 | 1.65 | 0.80 | 2.13 | 1.36 | 1.06 |

At 800 K:

| r (Å) | Si–Si | Si–Ni | Si–In | Ni–Ni | Ni–In | In–In |
| --- | --- | --- | --- | --- | --- | --- |
| 1.95 | 0 | 0.01 | 0 | 0 | 0 | 0 |
| 2.05 | 0 | 0.17 | 0 | 0 | 0 | 0 |
| 2.15 | 0 | 2.10 | 0 | 0.03 | 0 | 0 |
| 2.25 | 0.03 | 6.79 | 0 | 0.65 | 0 | 0 |
| 2.35 | 0.38 | 9.28 | 0 | 2.69 | 0.03 | 0 |
| 2.45 | 1.35 | 7.27 | 0.05 | 4.74 | 0.26 | 0 |
| 2.55 | 2.35 | 4.05 | 0.20 | 4.37 | 0.85 | 0.02 |
| 2.65 | 2.84 | 1.89 | 0.62 | 2.97 | 1.50 | 0.23 |
| 2.75 | 2.33 | 0.85 | 0.96 | 1.40 | 1.72 | 0.96 |
| 2.85 | 1.62 | 0.34 | 1.07 | 0.53 | 1.40 | 2.29 |
| 2.95 | 1.18 | 0.18 | 1.00 | 0.19 | 0.95 | 3.62 |
| 3.05 | 1.14 | 0.09 | 0.83 | 0.08 | 0.60 | 4.34 |
| 3.15 | 1.58 | 0.06 | 0.67 | 0.09 | 0.36 | 4.43 |
| 3.25 | 2.14 | 0.05 | 0.49 | 0.17 | 0.20 | 3.90 |
| 3.35 | 2.55 | 0.05 | 0.46 | 0.29 | 0.13 | 3.18 |
| 3.45 | 2.34 | 0.10 | 0.42 | 0.56 | 0.08 | 2.76 |
| 3.55 | 1.89 | 0.20 | 0.33 | 0.97 | 0.05 | 2.37 |
| 3.65 | 1.46 | 0.32 | 0.31 | 1.53 | 0.04 | 2.17 |
| 3.75 | 1.49 | 0.49 | 0.30 | 2.00 | 0.04 | 2.03 |
| 3.85 | 1.54 | 0.72 | 0.42 | 2.25 | 0.05 | 1.73 |
| 3.95 | 1.38 | 1.13 | 0.61 | 2.03 | 0.05 | 1.49 |
| 4.05 | 1.26 | 1.63 | 0.78 | 1.72 | 0.11 | 1.30 |
| 4.15 | 1.10 | 2.28 | 0.85 | 1.65 | 0.20 | 1.24 |
| 4.25 | 0.84 | 2.82 | 0.84 | 1.84 | 0.41 | 1.09 |
| 4.35 | 0.71 | 3.24 | 0.80 | 2.17 | 0.65 | 1.02 |
| 4.45 | 0.82 | 3.17 | 0.76 | 2.35 | 0.92 | 1.02 |
| 4.55 | 1.31 | 2.63 | 0.74 | 2.26 | 1.08 | 1.06 |
| 4.65 | 1.85 | 1.81 | 0.73 | 2.12 | 1.23 | 1.14 |

At 975 K:

| r (Å) | Si–Si | Si–Ni | Si–In | Ni–Ni | Ni–In | In–In |
| --- | --- | --- | --- | --- | --- | --- |
| 1.95 | 0 | 0.02 | 0 | 0 | 0 | 0 |
| 2.05 | 0 | 0.35 | 0 | 0 | 0 | 0 |
| 2.15 | 0.01 | 2.42 | 0 | 0.07 | 0 | 0 |
| 2.25 | 0.11 | 6.68 | 0 | 0.70 | 0 | 0 |
| 2.35 | 0.48 | 8.61 | 0.01 | 2.72 | 0.06 | 0 |
| 2.45 | 1.44 | 6.92 | 0.05 | 4.55 | 0.32 | 0 |
| 2.55 | 2.32 | 4.15 | 0.27 | 4.09 | 0.93 | 0.05 |
| 2.65 | 2.58 | 2.14 | 0.53 | 2.99 | 1.39 | 0.30 |
| 2.75 | 2.22 | 1.02 | 0.87 | 1.53 | 1.49 | 1.27 |
| 2.85 | 1.67 | 0.45 | 1.00 | 0.71 | 1.31 | 2.60 |
| 2.95 | 1.30 | 0.24 | 0.97 | 0.32 | 0.91 | 3.74 |
| 3.05 | 1.24 | 0.13 | 0.83 | 0.15 | 0.61 | 4.15 |
| 3.15 | 1.59 | 0.08 | 0.70 | 0.14 | 0.41 | 3.83 |
| 3.25 | 2.06 | 0.06 | 0.54 | 0.22 | 0.23 | 3.66 |
| 3.35 | 2.32 | 0.07 | 0.49 | 0.37 | 0.16 | 3.16 |
| 3.45 | 2.26 | 0.13 | 0.43 | 0.60 | 0.10 | 2.84 |
| 3.55 | 1.97 | 0.22 | 0.39 | 0.95 | 0.08 | 2.45 |
| 3.65 | 1.58 | 0.34 | 0.37 | 1.40 | 0.06 | 2.13 |
| 3.75 | 1.50 | 0.52 | 0.36 | 1.84 | 0.06 | 1.83 |
| 3.85 | 1.51 | 0.72 | 0.44 | 2.05 | 0.07 | 1.77 |
| 3.95 | 1.43 | 1.16 | 0.60 | 2.06 | 0.09 | 1.49 |
| 4.05 | 1.26 | 1.64 | 0.70 | 1.84 | 0.17 | 1.29 |
| 4.15 | 1.15 | 2.17 | 0.81 | 1.77 | 0.25 | 1.25 |
| 4.25 | 0.88 | 2.74 | 0.77 | 1.94 | 0.40 | 1.14 |
| 4.35 | 0.76 | 3.05 | 0.76 | 2.07 | 0.66 | 1.06 |
| 4.45 | 0.88 | 3.02 | 0.75 | 2.21 | 0.86 | 1.04 |
| 4.55 | 1.26 | 2.60 | 0.73 | 2.23 | 1.04 | 1.06 |
| 4.65 | 1.68 | 1.86 | 0.74 | 2.03 | 1.12 | 1.06 |

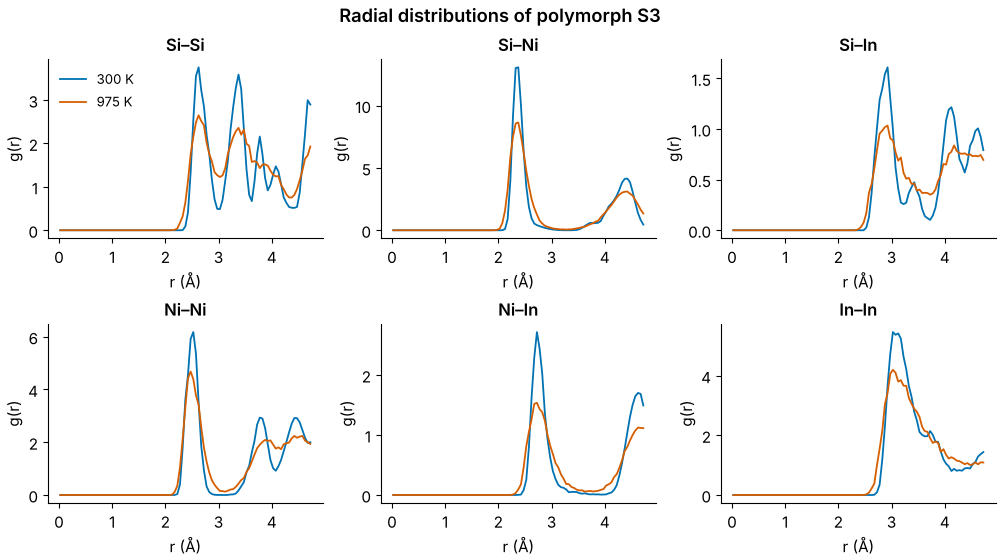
The radial distribution of each pair of elements in polymorph S3, at 300 and 975 K.

The number of neighbours is the integral of 4πr²ρ g(r) out to the minimum after the first peak, on the finer steps. A peak under 0.8 doesn't count, and a pair is left out unless g(r), smoothed, then falls to under 1 and under 0.6 of the peak within the range gathered.

| T (K) | Pair | Peak (Å) | Height | Minimum (Å) | Of the second round the first | Of the first round the second |
| --- | --- | --- | --- | --- | --- | --- |
| 300 | Si–Si | 2.62 | 3.8 | 3.05 | 2.69 | 2.69 |
| 475 | Si–Si | 2.58 | 3.2 | 3.00 | 2.60 | 2.60 |
| 300 | Si–Ni | 2.38 | 13.1 | 3.30 | 5.67 | 5.67 |
| 475 | Si–Ni | 2.33 | 11.3 | 3.30 | 5.67 | 5.67 |
| 650 | Si–Ni | 2.33 | 10.5 | 3.30 | 5.67 | 5.67 |
| 800 | Si–Ni | 2.33 | 9.4 | 3.30 | 5.67 | 5.67 |
| 975 | Si–Ni | 2.38 | 8.6 | 3.30 | 5.67 | 5.67 |
| 300 | Si–In | 2.93 | 1.6 | 3.70 | 1.34 | 2.02 |
| 475 | Si–In | 2.93 | 1.3 | 3.70 | 1.37 | 2.05 |
| 650 | Si–In | 2.93 | 1.2 | 3.70 | 1.35 | 2.03 |
| 800 | Si–In | 2.83 | 1.1 | 3.70 | 1.35 | 2.03 |
| 975 | Si–In | 2.93 | 1.0 | 3.70 | 1.36 | 2.04 |
| 300 | Ni–Ni | 2.53 | 6.2 | 3.10 | 3.33 | 3.33 |
| 475 | Ni–Ni | 2.53 | 5.4 | 3.10 | 3.34 | 3.34 |
| 650 | Ni–Ni | 2.48 | 5.2 | 3.10 | 3.34 | 3.34 |
| 800 | Ni–Ni | 2.48 | 4.9 | 3.15 | 3.36 | 3.36 |
| 975 | Ni–Ni | 2.48 | 4.7 | 3.15 | 3.39 | 3.39 |
| 300 | Ni–In | 2.73 | 2.7 | 3.95 | 1.33 | 1.99 |
| 475 | Ni–In | 2.73 | 2.3 | 3.90 | 1.32 | 1.98 |
| 650 | Ni–In | 2.73 | 1.9 | 3.80 | 1.31 | 1.96 |
| 800 | Ni–In | 2.73 | 1.8 | 3.75 | 1.29 | 1.94 |
| 975 | Ni–In | 2.73 | 1.5 | 3.75 | 1.27 | 1.91 |
| 300 | In–In | 3.03 | 5.5 | 4.25 | 8.96 | 8.96 |
| 475 | In–In | 3.08 | 4.8 | 4.35 | 9.24 | 9.24 |
| 650 | In–In | 3.12 | 4.7 | 4.35 | 9.21 | 9.21 |

### Vibrational spectra

Each element's spectrum is the power of the Fourier transform of its velocities, in overlapping windows of 4 ps, with the frequencies corrected for the time step. For comparison the 1152 harmonic modes of the same box were found at 0 K by finite displacements, up to 13.0 THz, and none is imaginary beyond 0.3i THz. The difference between the two is from expansion and anharmonic motion.

The spectrum of Si in 1/THz, smoothed by a Gaussian of σ = 0.15 THz, up to 14.9 THz and without the empty rows:

| THz | Harmonic | 300 K | 475 K | 650 K | 800 K | 975 K |
| --- | --- | --- | --- | --- | --- | --- |
| 0.12 | 0.004 | 0.002 | 0.002 | 0.002 | 0.004 | 0.003 |
| 0.38 | 0.003 | 0.005 | 0.004 | 0.002 | 0.004 | 0.005 |
| 0.62 | 0.004 | 0.007 | 0.006 | 0.003 | 0.004 | 0.006 |
| 0.88 | 0.005 | 0.006 | 0.006 | 0.004 | 0.005 | 0.006 |
| 1.12 | 0.004 | 0.005 | 0.006 | 0.005 | 0.006 | 0.007 |
| 1.38 | 0.005 | 0.006 | 0.007 | 0.007 | 0.008 | 0.010 |
| 1.62 | 0.009 | 0.009 | 0.010 | 0.011 | 0.011 | 0.013 |
| 1.88 | 0.015 | 0.014 | 0.014 | 0.016 | 0.015 | 0.017 |
| 2.12 | 0.018 | 0.019 | 0.018 | 0.021 | 0.020 | 0.023 |
| 2.38 | 0.020 | 0.023 | 0.023 | 0.026 | 0.026 | 0.029 |
| 2.62 | 0.024 | 0.028 | 0.027 | 0.031 | 0.030 | 0.033 |
| 2.88 | 0.028 | 0.031 | 0.030 | 0.036 | 0.035 | 0.039 |
| 3.12 | 0.027 | 0.036 | 0.037 | 0.044 | 0.041 | 0.045 |
| 3.38 | 0.034 | 0.042 | 0.044 | 0.047 | 0.046 | 0.047 |
| 3.62 | 0.045 | 0.043 | 0.042 | 0.043 | 0.044 | 0.045 |
| 3.88 | 0.040 | 0.038 | 0.037 | 0.040 | 0.041 | 0.045 |
| 4.12 | 0.031 | 0.033 | 0.035 | 0.041 | 0.045 | 0.051 |
| 4.38 | 0.023 | 0.037 | 0.041 | 0.048 | 0.053 | 0.060 |
| 4.62 | 0.032 | 0.049 | 0.048 | 0.054 | 0.059 | 0.064 |
| 4.88 | 0.051 | 0.054 | 0.052 | 0.056 | 0.061 | 0.068 |
| 5.12 | 0.049 | 0.051 | 0.057 | 0.061 | 0.067 | 0.075 |
| 5.38 | 0.035 | 0.057 | 0.070 | 0.070 | 0.075 | 0.080 |
| 5.62 | 0.053 | 0.071 | 0.080 | 0.079 | 0.083 | 0.086 |
| 5.88 | 0.077 | 0.074 | 0.081 | 0.087 | 0.093 | 0.093 |
| 6.12 | 0.072 | 0.076 | 0.087 | 0.099 | 0.102 | 0.099 |
| 6.38 | 0.063 | 0.094 | 0.103 | 0.109 | 0.109 | 0.105 |
| 6.62 | 0.110 | 0.113 | 0.113 | 0.114 | 0.113 | 0.113 |
| 6.88 | 0.110 | 0.122 | 0.114 | 0.120 | 0.117 | 0.116 |
| 7.12 | 0.128 | 0.127 | 0.119 | 0.125 | 0.119 | 0.116 |
| 7.38 | 0.160 | 0.123 | 0.124 | 0.124 | 0.123 | 0.121 |
| 7.62 | 0.112 | 0.116 | 0.124 | 0.121 | 0.124 | 0.123 |
| 7.88 | 0.120 | 0.113 | 0.121 | 0.124 | 0.123 | 0.124 |
| 8.12 | 0.114 | 0.117 | 0.117 | 0.125 | 0.123 | 0.126 |
| 8.38 | 0.141 | 0.118 | 0.113 | 0.120 | 0.123 | 0.124 |
| 8.62 | 0.124 | 0.112 | 0.115 | 0.117 | 0.129 | 0.126 |
| 8.88 | 0.103 | 0.117 | 0.122 | 0.123 | 0.133 | 0.133 |
| 9.12 | 0.108 | 0.132 | 0.133 | 0.132 | 0.136 | 0.137 |
| 9.38 | 0.124 | 0.148 | 0.142 | 0.141 | 0.137 | 0.135 |
| 9.62 | 0.175 | 0.159 | 0.148 | 0.143 | 0.132 | 0.130 |
| 9.88 | 0.195 | 0.151 | 0.143 | 0.135 | 0.128 | 0.125 |
| 10.12 | 0.179 | 0.126 | 0.127 | 0.128 | 0.127 | 0.123 |
| 10.38 | 0.074 | 0.115 | 0.123 | 0.137 | 0.132 | 0.125 |
| 10.62 | 0.073 | 0.147 | 0.145 | 0.149 | 0.136 | 0.119 |
| 10.88 | 0.164 | 0.191 | 0.167 | 0.141 | 0.120 | 0.099 |
| 11.12 | 0.285 | 0.180 | 0.149 | 0.110 | 0.093 | 0.079 |
| 11.38 | 0.232 | 0.118 | 0.104 | 0.078 | 0.073 | 0.068 |
| 11.62 | 0.087 | 0.073 | 0.071 | 0.062 | 0.062 | 0.062 |
| 11.88 | 0.057 | 0.063 | 0.062 | 0.056 | 0.057 | 0.056 |
| 12.12 | 0.068 | 0.063 | 0.060 | 0.053 | 0.054 | 0.051 |
| 12.38 | 0.122 | 0.057 | 0.054 | 0.049 | 0.049 | 0.046 |
| 12.62 | 0.025 | 0.046 | 0.045 | 0.042 | 0.040 | 0.039 |
| 12.88 | 0.017 | 0.036 | 0.035 | 0.032 | 0.032 | 0.032 |
| 13.12 | 0.016 | 0.025 | 0.026 | 0.024 | 0.025 | 0.026 |
| 13.38 | 0.001 | 0.015 | 0.019 | 0.018 | 0.019 | 0.020 |
| 13.62 | 0.000 | 0.010 | 0.013 | 0.014 | 0.016 | 0.016 |
| 13.88 | 0.000 | 0.007 | 0.010 | 0.011 | 0.013 | 0.014 |
| 14.12 | 0.000 | 0.005 | 0.008 | 0.009 | 0.010 | 0.012 |
| 14.38 | 0.000 | 0.004 | 0.007 | 0.008 | 0.009 | 0.010 |
| 14.62 | 0.000 | 0.004 | 0.006 | 0.007 | 0.008 | 0.009 |
| 14.88 | 0.000 | 0.003 | 0.005 | 0.006 | 0.007 | 0.008 |

The spectrum of Ni in 1/THz, smoothed by a Gaussian of σ = 0.15 THz, up to 14.9 THz and without the empty rows:

| THz | Harmonic | 300 K | 475 K | 650 K | 800 K | 975 K |
| --- | --- | --- | --- | --- | --- | --- |
| 0.12 | 0.009 | 0.004 | 0.005 | 0.004 | 0.008 | 0.008 |
| 0.38 | 0.007 | 0.011 | 0.009 | 0.005 | 0.009 | 0.011 |
| 0.62 | 0.009 | 0.016 | 0.013 | 0.008 | 0.010 | 0.014 |
| 0.88 | 0.011 | 0.013 | 0.013 | 0.010 | 0.012 | 0.016 |
| 1.12 | 0.012 | 0.012 | 0.015 | 0.014 | 0.016 | 0.020 |
| 1.38 | 0.017 | 0.016 | 0.021 | 0.022 | 0.025 | 0.030 |
| 1.62 | 0.030 | 0.026 | 0.031 | 0.034 | 0.036 | 0.043 |
| 1.88 | 0.061 | 0.046 | 0.046 | 0.051 | 0.053 | 0.059 |
| 2.12 | 0.070 | 0.068 | 0.064 | 0.072 | 0.078 | 0.082 |
| 2.38 | 0.075 | 0.085 | 0.085 | 0.097 | 0.103 | 0.106 |
| 2.62 | 0.097 | 0.100 | 0.101 | 0.118 | 0.121 | 0.127 |
| 2.88 | 0.099 | 0.112 | 0.111 | 0.139 | 0.140 | 0.151 |
| 3.12 | 0.090 | 0.141 | 0.144 | 0.174 | 0.173 | 0.180 |
| 3.38 | 0.148 | 0.187 | 0.187 | 0.201 | 0.203 | 0.192 |
| 3.62 | 0.226 | 0.211 | 0.202 | 0.195 | 0.194 | 0.179 |
| 3.88 | 0.241 | 0.193 | 0.179 | 0.171 | 0.163 | 0.162 |
| 4.12 | 0.166 | 0.157 | 0.155 | 0.155 | 0.151 | 0.157 |
| 4.38 | 0.109 | 0.145 | 0.149 | 0.149 | 0.149 | 0.153 |
| 4.62 | 0.137 | 0.149 | 0.137 | 0.141 | 0.144 | 0.149 |
| 4.88 | 0.147 | 0.137 | 0.129 | 0.137 | 0.140 | 0.151 |
| 5.12 | 0.121 | 0.134 | 0.141 | 0.146 | 0.140 | 0.150 |
| 5.38 | 0.115 | 0.151 | 0.162 | 0.150 | 0.137 | 0.139 |
| 5.62 | 0.159 | 0.157 | 0.161 | 0.136 | 0.128 | 0.125 |
| 5.88 | 0.175 | 0.131 | 0.129 | 0.118 | 0.119 | 0.116 |
| 6.12 | 0.129 | 0.104 | 0.106 | 0.115 | 0.120 | 0.112 |
| 6.38 | 0.072 | 0.107 | 0.112 | 0.120 | 0.122 | 0.111 |
| 6.62 | 0.114 | 0.117 | 0.124 | 0.122 | 0.117 | 0.111 |
| 6.88 | 0.116 | 0.118 | 0.122 | 0.118 | 0.109 | 0.105 |
| 7.12 | 0.116 | 0.118 | 0.110 | 0.107 | 0.099 | 0.093 |
| 7.38 | 0.144 | 0.108 | 0.099 | 0.093 | 0.092 | 0.084 |
| 7.62 | 0.088 | 0.095 | 0.091 | 0.082 | 0.082 | 0.077 |
| 7.88 | 0.107 | 0.082 | 0.081 | 0.073 | 0.072 | 0.074 |
| 8.12 | 0.074 | 0.071 | 0.071 | 0.068 | 0.067 | 0.069 |
| 8.38 | 0.083 | 0.063 | 0.065 | 0.061 | 0.063 | 0.060 |
| 8.62 | 0.050 | 0.056 | 0.061 | 0.052 | 0.056 | 0.052 |
| 8.88 | 0.050 | 0.050 | 0.054 | 0.046 | 0.049 | 0.046 |
| 9.12 | 0.056 | 0.047 | 0.048 | 0.044 | 0.045 | 0.044 |
| 9.38 | 0.039 | 0.048 | 0.045 | 0.042 | 0.042 | 0.042 |
| 9.62 | 0.048 | 0.045 | 0.042 | 0.040 | 0.040 | 0.039 |
| 9.88 | 0.051 | 0.039 | 0.039 | 0.037 | 0.038 | 0.037 |
| 10.12 | 0.038 | 0.035 | 0.035 | 0.034 | 0.036 | 0.035 |
| 10.38 | 0.024 | 0.033 | 0.033 | 0.034 | 0.034 | 0.035 |
| 10.62 | 0.028 | 0.032 | 0.033 | 0.035 | 0.035 | 0.035 |
| 10.88 | 0.029 | 0.035 | 0.035 | 0.036 | 0.036 | 0.031 |
| 11.12 | 0.045 | 0.035 | 0.035 | 0.035 | 0.031 | 0.024 |
| 11.38 | 0.040 | 0.029 | 0.031 | 0.026 | 0.022 | 0.020 |
| 11.62 | 0.021 | 0.022 | 0.024 | 0.018 | 0.017 | 0.017 |
| 11.88 | 0.031 | 0.016 | 0.017 | 0.014 | 0.015 | 0.015 |
| 12.12 | 0.014 | 0.013 | 0.014 | 0.013 | 0.014 | 0.014 |
| 12.38 | 0.017 | 0.013 | 0.013 | 0.013 | 0.014 | 0.012 |
| 12.62 | 0.005 | 0.013 | 0.012 | 0.012 | 0.012 | 0.011 |
| 12.88 | 0.019 | 0.014 | 0.011 | 0.009 | 0.009 | 0.009 |
| 13.12 | 0.018 | 0.010 | 0.009 | 0.007 | 0.007 | 0.007 |
| 13.38 | 0.001 | 0.005 | 0.006 | 0.005 | 0.006 | 0.005 |
| 13.62 | 0.000 | 0.003 | 0.004 | 0.004 | 0.004 | 0.004 |
| 13.88 | 0.000 | 0.002 | 0.003 | 0.003 | 0.004 | 0.004 |
| 14.12 | 0.000 | 0.001 | 0.002 | 0.003 | 0.003 | 0.003 |
| 14.38 | 0.000 | 0.001 | 0.002 | 0.002 | 0.002 | 0.003 |
| 14.62 | 0.000 | 0.001 | 0.002 | 0.002 | 0.002 | 0.003 |
| 14.88 | 0.000 | 0.001 | 0.001 | 0.002 | 0.002 | 0.002 |

The spectrum of In in 1/THz, smoothed by a Gaussian of σ = 0.15 THz, up to 14.9 THz and without the empty rows:

| THz | Harmonic | 300 K | 475 K | 650 K | 800 K | 975 K |
| --- | --- | --- | --- | --- | --- | --- |
| 0.12 | 0.045 | 0.059 | 0.087 | 0.081 | 0.105 | 0.131 |
| 0.38 | 0.106 | 0.105 | 0.137 | 0.121 | 0.140 | 0.158 |
| 0.62 | 0.146 | 0.147 | 0.179 | 0.166 | 0.176 | 0.192 |
| 0.88 | 0.145 | 0.170 | 0.201 | 0.196 | 0.201 | 0.215 |
| 1.12 | 0.145 | 0.188 | 0.219 | 0.215 | 0.221 | 0.229 |
| 1.38 | 0.203 | 0.210 | 0.239 | 0.237 | 0.251 | 0.256 |
| 1.62 | 0.209 | 0.242 | 0.266 | 0.270 | 0.286 | 0.285 |
| 1.88 | 0.282 | 0.294 | 0.295 | 0.286 | 0.291 | 0.282 |
| 2.12 | 0.309 | 0.297 | 0.281 | 0.270 | 0.262 | 0.251 |
| 2.38 | 0.223 | 0.252 | 0.242 | 0.243 | 0.233 | 0.223 |
| 2.62 | 0.202 | 0.231 | 0.221 | 0.233 | 0.220 | 0.213 |
| 2.88 | 0.258 | 0.236 | 0.213 | 0.240 | 0.225 | 0.222 |
| 3.12 | 0.236 | 0.262 | 0.224 | 0.259 | 0.238 | 0.228 |
| 3.38 | 0.248 | 0.281 | 0.234 | 0.255 | 0.227 | 0.206 |
| 3.62 | 0.298 | 0.249 | 0.205 | 0.206 | 0.190 | 0.168 |
| 3.88 | 0.245 | 0.190 | 0.163 | 0.159 | 0.154 | 0.135 |
| 4.12 | 0.158 | 0.152 | 0.137 | 0.126 | 0.121 | 0.110 |
| 4.38 | 0.166 | 0.118 | 0.105 | 0.091 | 0.086 | 0.083 |
| 4.62 | 0.155 | 0.075 | 0.069 | 0.060 | 0.059 | 0.061 |
| 4.88 | 0.073 | 0.041 | 0.044 | 0.041 | 0.044 | 0.046 |
| 5.12 | 0.016 | 0.025 | 0.032 | 0.031 | 0.033 | 0.037 |
| 5.38 | 0.012 | 0.020 | 0.025 | 0.024 | 0.026 | 0.030 |
| 5.62 | 0.015 | 0.017 | 0.020 | 0.020 | 0.022 | 0.025 |
| 5.88 | 0.009 | 0.014 | 0.016 | 0.017 | 0.019 | 0.021 |
| 6.12 | 0.008 | 0.012 | 0.015 | 0.016 | 0.017 | 0.018 |
| 6.38 | 0.007 | 0.013 | 0.014 | 0.015 | 0.015 | 0.016 |
| 6.62 | 0.013 | 0.013 | 0.013 | 0.013 | 0.013 | 0.014 |
| 6.88 | 0.010 | 0.011 | 0.011 | 0.011 | 0.011 | 0.011 |
| 7.12 | 0.010 | 0.009 | 0.009 | 0.009 | 0.009 | 0.009 |
| 7.38 | 0.009 | 0.008 | 0.008 | 0.007 | 0.007 | 0.007 |
| 7.62 | 0.007 | 0.006 | 0.006 | 0.006 | 0.006 | 0.006 |
| 7.88 | 0.004 | 0.004 | 0.005 | 0.004 | 0.005 | 0.005 |
| 8.12 | 0.002 | 0.003 | 0.004 | 0.003 | 0.004 | 0.004 |
| 8.38 | 0.002 | 0.003 | 0.003 | 0.003 | 0.003 | 0.004 |
| 8.62 | 0.002 | 0.002 | 0.002 | 0.002 | 0.003 | 0.003 |
| 8.88 | 0.001 | 0.002 | 0.002 | 0.002 | 0.002 | 0.003 |
| 9.12 | 0.001 | 0.001 | 0.002 | 0.002 | 0.002 | 0.002 |
| 9.38 | 0.001 | 0.001 | 0.001 | 0.002 | 0.002 | 0.002 |
| 9.62 | 0.001 | 0.001 | 0.001 | 0.002 | 0.002 | 0.002 |
| 9.88 | 0.001 | 0.001 | 0.001 | 0.001 | 0.001 | 0.002 |
| 10.12 | 0.001 | 0.001 | 0.001 | 0.001 | 0.001 | 0.001 |
| 10.38 | 0.000 | 0.001 | 0.001 | 0.001 | 0.001 | 0.001 |
| 10.62 | 0.000 | 0.001 | 0.001 | 0.001 | 0.001 | 0.001 |
| 10.88 | 0.001 | 0.001 | 0.001 | 0.001 | 0.001 | 0.001 |
| 11.12 | 0.001 | 0.001 | 0.001 | 0.001 | 0.001 | 0.001 |
| 11.38 | 0.001 | 0.001 | 0.001 | 0.001 | 0.001 | 0.001 |

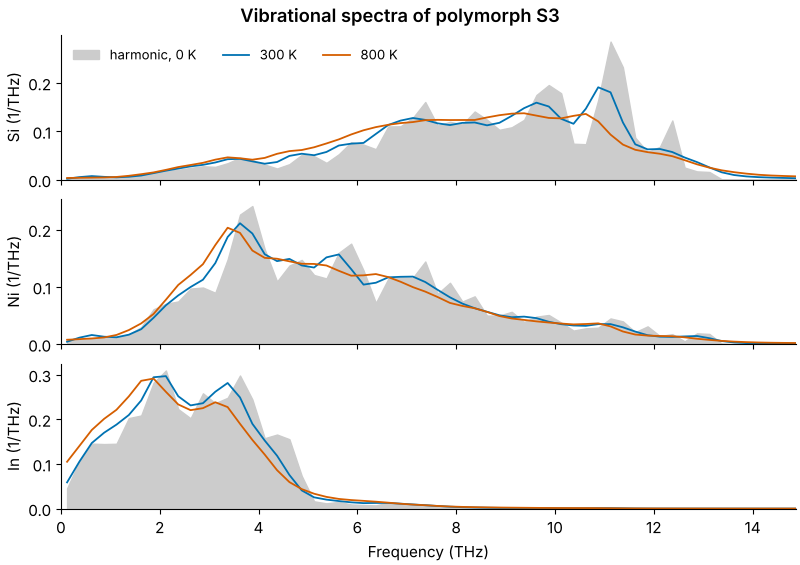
Each element's vibrational spectrum in polymorph S3, from its velocities at 300 and 800 K, over the harmonic spectrum of the same box at 0 K (grey). Each curve has an area of 1.

Each element's mean frequency is the first moment of its spectrum before smoothing, from 0.2 THz to a quarter above the highest harmonic mode. Broad tails count in it, so it can rise while the peaks fall. The table has it in THz, with the error from the scatter between parts of the run, and its change from the harmonic one.

| Element | Harmonic | 300 K | 475 K | 650 K | 800 K | 975 K |
| --- | --- | --- | --- | --- | --- | --- |
| Si | 8.61 | 8.45 ± 0.02 (−1.8%) | 8.39 ± 0.03 (−2.6%) | 8.24 ± 0.02 (−4.3%) | 8.18 ± 0.02 (−5.0%) | 8.07 ± 0.02 (−6.3%) |
| Ni | 5.81 | 5.71 ± 0.01 (−1.8%) | 5.73 ± 0.03 (−1.4%) | 5.61 ± 0.02 (−3.5%) | 5.59 ± 0.02 (−3.9%) | 5.49 ± 0.02 (−5.5%) |
| In | 2.75 | 2.65 ± 0.03 (−3.8%) | 2.54 ± 0.02 (−7.8%) | 2.56 ± 0.02 (−7.0%) | 2.52 ± 0.01 (−8.5%) | 2.48 ± 0.03 (−9.8%) |

## Core levels of In2Ni3Si3, polymorph S3

A core electron's binding energy has two parts: the depth of its level in the ground state, and the energy that the other electrons gain as they screen the hole. Only the first is calculated here. The second differs between sites and between crystals, by as much or more, so these aren't the shifts that a spectrum would show. The levels are from r²SCAN, at a cutoff of 500 eV, on the structure that r²SCAN+rVV10 relaxed, and are repeated in LAK, a meta-GGA of another design, for an error bar.

No hole is made. This crystal would need a supercell of 256 atoms, which wasn't run.

Polymorph S3 has the space group P1 and 64 atoms in its cell. Taken as metals: In2Ni3Si3, SiNi, In. Within 0.1 Å S3 has the symmetry Cm, so small splittings between sites which that makes alike may be left over from the relaxation.

For reference, SiNi and In are relaxed in the same way and put through the same calculation. They made up the lowest mixture of competing phases at 0 K in the learned potential of the structure search. DFT may favour another mixture, so a sample that split could hold other phases, with other spectra.

### In2Ni3Si3, polymorph S3

Within 0.02 Å its space group is P1, and its cell of 64 atoms has these vectors in Å, which fix x, y and z: a₁ = (3.7527, 0.0000, 0.0001); a₂ = (0.0010, 4.7502, -0.0002); a₃ = (1.8531, 1.8425, 54.5853). Each atom's number in VASP's tables for this cell (a supercell has its own), its site and its fractional coordinates are:

(This output is printed above, under “Field gradients at the nuclei of In2Ni3Si3, polymorph S3”.)

(This table is printed above, under “Field gradients at the nuclei of In2Ni3Si3, polymorph S3”.)

The ground state in r²SCAN, on a 9×7×1 mesh, where the Fermi level is at 8.0573 eV. Its core levels, by atom, are:

```
       N       E                     dE             d eps       ncg     rms          rms(c)
DAV:  22    -0.898693888743E+03    0.13645E-05   -0.55239E-05 23736   0.149E-01
   1 F= -.89869389E+03 E0= -.89864730E+03  d E =-.931854E-01

the core state eigenenergies are
   1-  1s  -1800.2200  2s   -134.9107  2p    -90.5598
   2-  1s  -1800.2112  2s   -134.9027  2p    -90.5517
   3-  1s  -1800.0294  2s   -134.7627  2p    -90.4094
   4-  1s  -1800.0143  2s   -134.7513  2p    -90.3978
   5-  1s  -1800.0842  2s   -134.8694  2p    -90.5132
   6-  1s  -1800.0912  2s   -134.8737  2p    -90.5176
   7-  1s  -1800.1481  2s   -134.8436  2p    -90.4925
   8-  1s  -1800.1648  2s   -134.8568  2p    -90.5058
   9-  1s  -1799.8883  2s   -134.6375  2p    -90.2833
  10-  1s  -1799.8724  2s   -134.6172  2p    -90.2633
  11-  1s  -1799.8757  2s   -134.6510  2p    -90.2955
  12-  1s  -1799.8836  2s   -134.6648  2p    -90.3089
  13-  1s  -1800.2127  2s   -134.9045  2p    -90.5535
  14-  1s  -1800.2229  2s   -134.9123  2p    -90.5614
  15-  1s  -1800.0157  2s   -134.7522  2p    -90.3987
  16-  1s  -1800.0251  2s   -134.7606  2p    -90.4072
  17-  1s  -1800.0977  2s   -134.8805  2p    -90.5244
  18-  1s  -1800.0883  2s   -134.8730  2p    -90.5169
  19-  1s  -1800.1673  2s   -134.8580  2p    -90.5070
  20-  1s  -1800.1542  2s   -134.8479  2p    -90.4968
  21-  1s  -1799.8612  2s   -134.6088  2p    -90.2547
  22-  1s  -1799.8892  2s   -134.6378  2p    -90.2836
  23-  1s  -1799.8816  2s   -134.6628  2p    -90.3070
  24-  1s  -1799.8166  2s   -134.6060  2p    -90.2496
  25-  1s  -8255.7512  2s   -985.6564  2p   -849.6150
  26-  1s  -8255.7468  2s   -985.6516  2p   -849.6101
  27-  1s  -8255.6005  2s   -985.5572  2p   -849.5116
  28-  1s  -8255.4238  2s   -985.3239  2p   -849.2830
  29-  1s  -8255.4656  2s   -985.2853  2p   -849.2517
  30-  1s  -8255.4636  2s   -985.2829  2p   -849.2493
  31-  1s  -8255.5920  2s   -985.4954  2p   -849.4541
  32-  1s  -8255.6354  2s   -985.5401  2p   -849.4987
  33-  1s  -8255.6003  2s   -985.5561  2p   -849.5105
  34-  1s  -8255.4309  2s   -985.3327  2p   -849.2916
  35-  1s  -8255.3625  2s   -985.1863  2p   -849.1525
  36-  1s  -8255.3099  2s   -985.1263  2p   -849.0932
  37-  1s  -8255.7500  2s   -985.6559  2p   -849.6143
  38-  1s  -8255.7498  2s   -985.6549  2p   -849.6134
  39-  1s  -8255.6031  2s   -985.5595  2p   -849.5138
  40-  1s  -8255.4275  2s   -985.3280  2p   -849.2870
  41-  1s  -8255.4672  2s   -985.2864  2p   -849.2528
  42-  1s  -8255.4684  2s   -985.2888  2p   -849.2551
  43-  1s  -8255.6337  2s   -985.5380  2p   -849.4967
  44-  1s  -8255.6106  2s   -985.5160  2p   -849.4745
  45-  1s  -8255.5977  2s   -985.5550  2p   -849.5092
  46-  1s  -8255.4190  2s   -985.3186  2p   -849.2777
  47-  1s  -8255.3083  2s   -985.1270  2p   -849.0936
  48-  1s  -8255.3578  2s   -985.1814  2p   -849.1476
  49-  1s -27851.8152  2s  -4185.1580  2p  -3761.3193  3s   -795.6608  3p   -655.6357
       3d   -438.2808  4s   -115.2975  4p    -73.0823
  50-  1s -27851.8146  2s  -4185.1576  2p  -3761.3189  3s   -795.6602  3p   -655.6352
       3d   -438.2803  4s   -115.2967  4p    -73.0816
  51-  1s -27851.6372  2s  -4184.9762  2p  -3761.1387  3s   -795.4655  3p   -655.4405
       3d   -438.0866  4s   -115.0819  4p    -72.8665
  52-  1s -27851.6690  2s  -4185.0047  2p  -3761.1686  3s   -795.4766  3p   -655.4518
       3d   -438.0993  4s   -115.0667  4p    -72.8511
  53-  1s -27851.6397  2s  -4184.9787  2p  -3761.1412  3s   -795.4681  3p   -655.4431
       3d   -438.0892  4s   -115.0847  4p    -72.8693
  54-  1s -27851.5779  2s  -4184.9090  2p  -3761.0728  3s   -795.3828  3p   -655.3579
       3d   -438.0052  4s   -114.9730  4p    -72.7555
  55-  1s -27851.5437  2s  -4184.8746  2p  -3761.0378  3s   -795.3600  3p   -655.3350
       3d   -437.9810  4s   -114.9747  4p    -72.7607
  56-  1s -27851.5945  2s  -4184.9289  2p  -3761.0927  3s   -795.4029  3p   -655.3780
       3d   -438.0253  4s   -114.9953  4p    -72.7791
  57-  1s -27851.8199  2s  -4185.1628  2p  -3761.3241  3s   -795.6654  3p   -655.6403
       3d   -438.2854  4s   -115.3018  4p    -73.0866
  58-  1s -27851.8225  2s  -4185.1654  2p  -3761.3267  3s   -795.6681  3p   -655.6431
       3d   -438.2882  4s   -115.3047  4p    -73.0895
  59-  1s -27851.6120  2s  -4184.9425  2p  -3761.1072  3s   -795.4089  3p   -655.3840
       3d   -438.0318  4s   -114.9935  4p    -72.7791
  60-  1s -27851.6215  2s  -4184.9496  2p  -3761.1140  3s   -795.4205  3p   -655.3956
       3d   -438.0429  4s   -115.0118  4p    -72.7970
  61-  1s -27851.5680  2s  -4184.9023  2p  -3761.0652  3s   -795.3887  3p   -655.3637
       3d   -438.0099  4s   -115.0015  4p    -72.7860
  62-  1s -27851.6684  2s  -4185.0040  2p  -3761.1679  3s   -795.4759  3p   -655.4510
       3d   -438.0986  4s   -115.0659  4p    -72.8504
  63-  1s -27851.5931  2s  -4184.9275  2p  -3761.0912  3s   -795.4015  3p   -655.3766
       3d   -438.0240  4s   -114.9940  4p    -72.7779
  64-  1s -27851.5226  2s  -4184.8607  2p  -3761.0241  3s   -795.3373  3p   -655.3124
       3d   -437.9597  4s   -114.9320  4p    -72.7153
```

The ground state in LAK, on a 9×7×1 mesh, where the Fermi level is at 8.3486 eV. Its core levels, by atom, are:

```
       N       E                     dE             d eps       ncg     rms          rms(c)
DAV:  22     0.539163627342E+03    0.94713E-05   -0.41858E-05 23608   0.134E-01
   1 F= 0.53916363E+03 E0= 0.53920916E+03  d E =-.910643E-01

the core state eigenenergies are
   1-  1s  -1802.8773  2s   -136.7699  2p    -92.0581
   2-  1s  -1802.8686  2s   -136.7617  2p    -92.0499
   3-  1s  -1802.6866  2s   -136.6174  2p    -91.9040
   4-  1s  -1802.6727  2s   -136.6070  2p    -91.8934
   5-  1s  -1802.7711  2s   -136.7427  2p    -92.0274
   6-  1s  -1802.7778  2s   -136.7469  2p    -92.0317
   7-  1s  -1802.8032  2s   -136.7023  2p    -91.9902
   8-  1s  -1802.8201  2s   -136.7153  2p    -92.0034
   9-  1s  -1802.5547  2s   -136.5008  2p    -91.7868
  10-  1s  -1802.5379  2s   -136.4802  2p    -91.7664
  11-  1s  -1802.5851  2s   -136.5444  2p    -91.8294
  12-  1s  -1802.5832  2s   -136.5498  2p    -91.8345
  13-  1s  -1802.8692  2s   -136.7629  2p    -92.0510
  14-  1s  -1802.8798  2s   -136.7714  2p    -92.0596
  15-  1s  -1802.6754  2s   -136.6091  2p    -91.8956
  16-  1s  -1802.6852  2s   -136.6179  2p    -91.9044
  17-  1s  -1802.7851  2s   -136.7544  2p    -92.0392
  18-  1s  -1802.7761  2s   -136.7474  2p    -92.0321
  19-  1s  -1802.8224  2s   -136.7165  2p    -92.0046
  20-  1s  -1802.8094  2s   -136.7060  2p    -91.9941
  21-  1s  -1802.5254  2s   -136.4699  2p    -91.7560
  22-  1s  -1802.5561  2s   -136.5016  2p    -91.7876
  23-  1s  -1802.5809  2s   -136.5476  2p    -91.8322
  24-  1s  -1802.5129  2s   -136.4870  2p    -91.7713
  25-  1s  -8266.6261  2s   -990.5776  2p   -855.2517
  26-  1s  -8266.6173  2s   -990.5685  2p   -855.2426
  27-  1s  -8266.4763  2s   -990.4789  2p   -855.1490
  28-  1s  -8266.3006  2s   -990.2452  2p   -854.9197
  29-  1s  -8266.3550  2s   -990.2196  2p   -854.9007
  30-  1s  -8266.3570  2s   -990.2206  2p   -854.9019
  31-  1s  -8266.4824  2s   -990.4319  2p   -855.1063
  32-  1s  -8266.5250  2s   -990.4763  2p   -855.1505
  33-  1s  -8266.4731  2s   -990.4741  2p   -855.1443
  34-  1s  -8266.3117  2s   -990.2581  2p   -854.9325
  35-  1s  -8266.2490  2s   -990.1161  2p   -854.7971
  36-  1s  -8266.2080  2s   -990.0681  2p   -854.7497
  37-  1s  -8266.6251  2s   -990.5768  2p   -855.2509
  38-  1s  -8266.6259  2s   -990.5771  2p   -855.2513
  39-  1s  -8266.4786  2s   -990.4799  2p   -855.1502
  40-  1s  -8266.3072  2s   -990.2527  2p   -854.9272
  41-  1s  -8266.3599  2s   -990.2238  2p   -854.9050
  42-  1s  -8266.3623  2s   -990.2275  2p   -854.9085
  43-  1s  -8266.5232  2s   -990.4741  2p   -855.1483
  44-  1s  -8266.4942  2s   -990.4467  2p   -855.1207
  45-  1s  -8266.4789  2s   -990.4808  2p   -855.1510
  46-  1s  -8266.2975  2s   -990.2414  2p   -854.9159
  47-  1s  -8266.1974  2s   -990.0606  2p   -854.7418
  48-  1s  -8266.2475  2s   -990.1143  2p   -854.7953
  49-  1s -27873.3951  2s  -4196.8792  2p  -3774.1263  3s   -800.1115  3p   -660.1554
       3d   -443.1945  4s   -117.0745  4p    -74.7662
  50-  1s -27873.3955  2s  -4196.8798  2p  -3774.1270  3s   -800.1120  3p   -660.1559
       3d   -443.1951  4s   -117.0748  4p    -74.7664
  51-  1s -27873.2486  2s  -4196.7332  2p  -3773.9811  3s   -799.9558  3p   -659.9997
       3d   -443.0395  4s   -116.9005  4p    -74.5945
  52-  1s -27873.2750  2s  -4196.7617  2p  -3774.0105  3s   -799.9728  3p   -660.0166
       3d   -443.0573  4s   -116.8940  4p    -74.5911
  53-  1s -27873.2510  2s  -4196.7356  2p  -3773.9836  3s   -799.9584  3p   -660.0023
       3d   -443.0420  4s   -116.9030  4p    -74.5970
  54-  1s -27873.1738  2s  -4196.6532  2p  -3773.9023  3s   -799.8612  3p   -659.9051
       3d   -442.9461  4s   -116.7756  4p    -74.4680
  55-  1s -27873.1619  2s  -4196.6393  2p  -3773.8877  3s   -799.8598  3p   -659.9036
       3d   -442.9432  4s   -116.8030  4p    -74.4989
  56-  1s -27873.1852  2s  -4196.6696  2p  -3773.9184  3s   -799.8811  3p   -659.9249
       3d   -442.9656  4s   -116.8031  4p    -74.4988
  57-  1s -27873.4030  2s  -4196.8872  2p  -3774.1343  3s   -800.1193  3p   -660.1632
       3d   -443.2024  4s   -117.0821  4p    -74.7737
  58-  1s -27873.4053  2s  -4196.8894  2p  -3774.1365  3s   -800.1217  3p   -660.1656
       3d   -443.2047  4s   -117.0846  4p    -74.7762
  59-  1s -27873.1928  2s  -4196.6782  2p  -3773.9274  3s   -799.8858  3p   -659.9296
       3d   -442.9703  4s   -116.8015  4p    -74.5014
  60-  1s -27873.2238  2s  -4196.7049  2p  -3773.9540  3s   -799.9139  3p   -659.9578
       3d   -442.9984  4s   -116.8325  4p    -74.5295
  61-  1s -27873.1614  2s  -4196.6422  2p  -3773.8905  3s   -799.8621  3p   -659.9060
       3d   -442.9459  4s   -116.8020  4p    -74.4961
  62-  1s -27873.2752  2s  -4196.7617  2p  -3774.0106  3s   -799.9725  3p   -660.0164
       3d   -443.0570  4s   -116.8932  4p    -74.5901
  63-  1s -27873.1849  2s  -4196.6692  2p  -3773.9180  3s   -799.8804  3p   -659.9243
       3d   -442.9649  4s   -116.8019  4p    -74.4975
  64-  1s -27873.0913  2s  -4196.5799  2p  -3773.8285  3s   -799.7924  3p   -659.8363
       3d   -442.8770  4s   -116.7145  4p    -74.4094
```

A level's depth is the Fermi level less its own energy:

| Site | Shell | Depth in r²SCAN (eV) | Depth in LAK (eV) |
| --- | --- | --- | --- |
| Si1 | 2p | 98.617 | 100.407 |
| Si2 | 2p | 98.609 | 100.398 |
| Si3 | 2p | 98.467 | 100.253 |
| Si4 | 2p | 98.455 | 100.242 |
| Si5 | 2p | 98.571 | 100.376 |
| Si6 | 2p | 98.575 | 100.380 |
| Si7 | 2p | 98.550 | 100.339 |
| Si8 | 2p | 98.563 | 100.352 |
| Si9 | 2p | 98.341 | 100.135 |
| Si10 | 2p | 98.321 | 100.115 |
| Si11 | 2p | 98.353 | 100.178 |
| Si12 | 2p | 98.366 | 100.183 |
| Si13 | 2p | 98.611 | 100.400 |
| Si14 | 2p | 98.619 | 100.408 |
| Si15 | 2p | 98.456 | 100.244 |
| Si16 | 2p | 98.465 | 100.253 |
| Si17 | 2p | 98.582 | 100.388 |
| Si18 | 2p | 98.574 | 100.381 |
| Si19 | 2p | 98.564 | 100.353 |
| Si20 | 2p | 98.554 | 100.343 |
| Si21 | 2p | 98.312 | 100.105 |
| Si22 | 2p | 98.341 | 100.136 |
| Si23 | 2p | 98.364 | 100.181 |
| Si24 | 2p | 98.307 | 100.120 |
| Ni1 | 2p | 857.672 | 863.600 |
| Ni2 | 2p | 857.667 | 863.591 |
| Ni3 | 2p | 857.569 | 863.498 |
| Ni4 | 2p | 857.340 | 863.268 |
| Ni5 | 2p | 857.309 | 863.249 |
| Ni6 | 2p | 857.307 | 863.250 |
| Ni7 | 2p | 857.511 | 863.455 |
| Ni8 | 2p | 857.556 | 863.499 |
| Ni9 | 2p | 857.568 | 863.493 |
| Ni10 | 2p | 857.349 | 863.281 |
| Ni11 | 2p | 857.210 | 863.146 |
| Ni12 | 2p | 857.151 | 863.098 |
| Ni13 | 2p | 857.672 | 863.599 |
| Ni14 | 2p | 857.671 | 863.600 |
| Ni15 | 2p | 857.571 | 863.499 |
| Ni16 | 2p | 857.344 | 863.276 |
| Ni17 | 2p | 857.310 | 863.254 |
| Ni18 | 2p | 857.312 | 863.257 |
| Ni19 | 2p | 857.554 | 863.497 |
| Ni20 | 2p | 857.532 | 863.469 |
| Ni21 | 2p | 857.567 | 863.500 |
| Ni22 | 2p | 857.335 | 863.264 |
| Ni23 | 2p | 857.151 | 863.090 |
| Ni24 | 2p | 857.205 | 863.144 |
| In1 | 3d | 446.338 | 451.543 |
| In2 | 3d | 446.338 | 451.544 |
| In3 | 3d | 446.144 | 451.388 |
| In4 | 3d | 446.157 | 451.406 |
| In5 | 3d | 446.147 | 451.391 |
| In6 | 3d | 446.063 | 451.295 |
| In7 | 3d | 446.038 | 451.292 |
| In8 | 3d | 446.083 | 451.314 |
| In9 | 3d | 446.343 | 451.551 |
| In10 | 3d | 446.346 | 451.553 |
| In11 | 3d | 446.089 | 451.319 |
| In12 | 3d | 446.100 | 451.347 |
| In13 | 3d | 446.067 | 451.294 |
| In14 | 3d | 446.156 | 451.406 |
| In15 | 3d | 446.081 | 451.313 |
| In16 | 3d | 446.017 | 451.226 |

### SiNi, a competing phase

Within 0.02 Å its space group is Pnma, and its cell of 8 atoms has these vectors in Å, which fix x, y and z: a₁ = (0.0000, -3.2967, 0.0000); a₂ = (-5.1520, 0.0000, 0.0000); a₃ = (0.0000, 0.0000, -5.5645). Each atom's number in VASP's tables for this cell (a supercell has its own), its site and its fractional coordinates are:

```
  1 Si1   0.75000 0.17889 0.41847
  2 Si1   0.25000 0.82111 0.58153
  3 Si1   0.75000 0.67889 0.08153
  4 Si1   0.25000 0.32111 0.91847
  5 Ni1   0.25000 0.49263 0.31223
  6 Ni1   0.75000 0.50737 0.68777
  7 Ni1   0.25000 0.99263 0.18777
  8 Ni1   0.75000 0.00737 0.81223
```

(This table is printed above, under “Field gradients at the nuclei of In2Ni3Si3, polymorph S3”.)

The ground state in r²SCAN, on a 10×7×6 mesh, where the Fermi level is at 9.6930 eV. Its core levels, by atom, are:

```
       N       E                     dE             d eps       ncg     rms          rms(c)
DAV:  10    -0.903213268819E+02   -0.33576E-06   -0.10558E-05 12400   0.632E-02
   1 F= -.90321327E+02 E0= -.90317911E+02  d E =-.683212E-02

the core state eigenenergies are
   1-  1s  -1797.9966  2s   -132.8225  2p    -88.4649
   2-  1s  -1797.9966  2s   -132.8225  2p    -88.4649
   3-  1s  -1797.9966  2s   -132.8225  2p    -88.4649
   4-  1s  -1797.9966  2s   -132.8225  2p    -88.4649
   5-  1s  -8254.1421  2s   -984.0712  2p   -848.0285
   6-  1s  -8254.1421  2s   -984.0712  2p   -848.0285
   7-  1s  -8254.1421  2s   -984.0712  2p   -848.0285
   8-  1s  -8254.1421  2s   -984.0712  2p   -848.0285
```

The ground state in LAK, on a 10×7×6 mesh, where the Fermi level is at 9.9005 eV. Its core levels, by atom, are:

```
       N       E                     dE             d eps       ncg     rms          rms(c)
DAV:  11     0.119355683559E+02    0.17513E-06   -0.14101E-06  8480   0.400E-02
   1 F= 0.11935568E+02 E0= 0.11938957E+02  d E =-.677827E-02

the core state eigenenergies are
   1-  1s  -1800.7658  2s   -134.7833  2p    -90.0666
   2-  1s  -1800.7658  2s   -134.7833  2p    -90.0666
   3-  1s  -1800.7658  2s   -134.7833  2p    -90.0666
   4-  1s  -1800.7658  2s   -134.7833  2p    -90.0666
   5-  1s  -8265.1351  2s   -989.1101  2p   -853.7833
   6-  1s  -8265.1351  2s   -989.1101  2p   -853.7833
   7-  1s  -8265.1351  2s   -989.1101  2p   -853.7833
   8-  1s  -8265.1351  2s   -989.1101  2p   -853.7833
```

A level's depth is the Fermi level less its own energy:

| Site | Shell | Depth in r²SCAN (eV) | Depth in LAK (eV) |
| --- | --- | --- | --- |
| Si1 | 2p | 98.158 | 99.967 |
| Ni1 | 2p | 857.721 | 863.684 |

### In, a competing phase

Within 0.02 Å its space group is I4/mmm, and its cell of 1 atom has these vectors in Å, which fix x, y and z: a₁ = (0.0000, -3.1118, 0.0000); a₂ = (-3.1118, 0.0000, 0.0000); a₃ = (1.5559, -1.5559, -2.6773). Each atom's number in VASP's tables for this cell (a supercell has its own), its site and its fractional coordinates are:

```
  1 In1   0.00000 0.00000 0.00000
```

| Site | Atoms in the cell | Neighbours (within 1.2 times either atom's nearest, as they are or scaled by covalent radii, with no atom but hydrogen between; a cation among anions lists only those) |
| --- | --- | --- |
| In1 | 1 | 4 In at 3.11 Å; 8 In at 3.47 Å |

The ground state in r²SCAN, on a 12×12×12 mesh, where the Fermi level is at 5.4765 eV. Its core levels, by atom, are:

```
       N       E                     dE             d eps       ncg     rms          rms(c)
DAV:   8    -0.225876937996E+02   -0.12561E-06   -0.25664E-08  4222   0.670E-03
   1 F= -.22587694E+02 E0= -.22586430E+02  d E =-.252703E-02

the core state eigenenergies are
   1-  1s -27854.2230  2s  -4187.5512  2p  -3763.7158  3s   -798.0203  3p   -657.9954
       3d   -440.6428  4s   -117.6096  4p    -75.3952
```

The ground state in LAK, on a 12×12×12 mesh, where the Fermi level is at 5.9003 eV. Its core levels, by atom, are:

```
       N       E                     dE             d eps       ncg     rms          rms(c)
DAV:  11     0.289365950741E+02    0.75346E-07   -0.72571E-08  4220   0.109E-02
   1 F= 0.28936595E+02 E0= 0.28938042E+02  d E =-.289310E-02

the core state eigenenergies are
   1-  1s -27875.6834  2s  -4199.1649  2p  -3776.4140  3s   -802.3756  3p   -662.4195
       3d   -445.4598  4s   -119.2987  4p    -76.9981
```

A level's depth is the Fermi level less its own energy:

| Site | Shell | Depth in r²SCAN (eV) | Depth in LAK (eV) |
| --- | --- | --- | --- |
| In1 | 3d | 446.119 | 451.360 |

### Shifts

A shift is a site's depth less the mean of that element's depths in the reference, weighted by atoms.

| Line | Phase | Site | Atoms | Reference | That shell's level, without the hole (eV) |
| --- | --- | --- | --- | --- | --- |
| Si 2p | S3 | Si1 | 1 | SiNi | +0.46 ± 0.02 |
| Si 2p | S3 | Si2 | 1 | SiNi | +0.45 ± 0.02 |
| Si 2p | S3 | Si3 | 1 | SiNi | +0.31 ± 0.02 |
| Si 2p | S3 | Si4 | 1 | SiNi | +0.30 ± 0.02 |
| Si 2p | S3 | Si5 | 1 | SiNi | +0.41 ± <0.01 |
| Si 2p | S3 | Si6 | 1 | SiNi | +0.42 ± <0.01 |
| Si 2p | S3 | Si7 | 1 | SiNi | +0.39 ± 0.02 |
| Si 2p | S3 | Si8 | 1 | SiNi | +0.41 ± 0.02 |
| Si 2p | S3 | Si9 | 1 | SiNi | +0.18 ± 0.01 |
| Si 2p | S3 | Si10 | 1 | SiNi | +0.16 ± 0.01 |
| Si 2p | S3 | Si11 | 1 | SiNi | +0.19 ± 0.02 |
| Si 2p | S3 | Si12 | 1 | SiNi | +0.21 ± 0.01 |
| Si 2p | S3 | Si13 | 1 | SiNi | +0.45 ± 0.02 |
| Si 2p | S3 | Si14 | 1 | SiNi | +0.46 ± 0.02 |
| Si 2p | S3 | Si15 | 1 | SiNi | +0.30 ± 0.02 |
| Si 2p | S3 | Si16 | 1 | SiNi | +0.31 ± 0.02 |
| Si 2p | S3 | Si17 | 1 | SiNi | +0.42 ± <0.01 |
| Si 2p | S3 | Si18 | 1 | SiNi | +0.42 ± <0.01 |
| Si 2p | S3 | Si19 | 1 | SiNi | +0.41 ± 0.02 |
| Si 2p | S3 | Si20 | 1 | SiNi | +0.40 ± 0.02 |
| Si 2p | S3 | Si21 | 1 | SiNi | +0.15 ± 0.02 |
| Si 2p | S3 | Si22 | 1 | SiNi | +0.18 ± 0.01 |
| Si 2p | S3 | Si23 | 1 | SiNi | +0.21 ± 0.01 |
| Si 2p | S3 | Si24 | 1 | SiNi | +0.15 ± <0.01 |
| Si 2p | SiNi | Si1 | 4 | SiNi | the reference |
| Ni 2p | S3 | Ni1 | 1 | SiNi | -0.05 ± 0.03 |
| Ni 2p | S3 | Ni2 | 1 | SiNi | -0.05 ± 0.04 |
| Ni 2p | S3 | Ni3 | 1 | SiNi | -0.15 ± 0.03 |
| Ni 2p | S3 | Ni4 | 1 | SiNi | -0.38 ± 0.03 |
| Ni 2p | S3 | Ni5 | 1 | SiNi | -0.41 ± 0.02 |
| Ni 2p | S3 | Ni6 | 1 | SiNi | -0.41 ± 0.02 |
| Ni 2p | S3 | Ni7 | 1 | SiNi | -0.21 ± 0.02 |
| Ni 2p | S3 | Ni8 | 1 | SiNi | -0.17 ± 0.02 |
| Ni 2p | S3 | Ni9 | 1 | SiNi | -0.15 ± 0.04 |
| Ni 2p | S3 | Ni10 | 1 | SiNi | -0.37 ± 0.03 |
| Ni 2p | S3 | Ni11 | 1 | SiNi | -0.51 ± 0.03 |
| Ni 2p | S3 | Ni12 | 1 | SiNi | -0.57 ± 0.01 |
| Ni 2p | S3 | Ni13 | 1 | SiNi | -0.05 ± 0.03 |
| Ni 2p | S3 | Ni14 | 1 | SiNi | -0.05 ± 0.03 |
| Ni 2p | S3 | Ni15 | 1 | SiNi | -0.15 ± 0.03 |
| Ni 2p | S3 | Ni16 | 1 | SiNi | -0.38 ± 0.03 |
| Ni 2p | S3 | Ni17 | 1 | SiNi | -0.41 ± 0.02 |
| Ni 2p | S3 | Ni18 | 1 | SiNi | -0.41 ± 0.02 |
| Ni 2p | S3 | Ni19 | 1 | SiNi | -0.17 ± 0.02 |
| Ni 2p | S3 | Ni20 | 1 | SiNi | -0.19 ± 0.02 |
| Ni 2p | S3 | Ni21 | 1 | SiNi | -0.15 ± 0.03 |
| Ni 2p | S3 | Ni22 | 1 | SiNi | -0.39 ± 0.03 |
| Ni 2p | S3 | Ni23 | 1 | SiNi | -0.57 ± 0.02 |
| Ni 2p | S3 | Ni24 | 1 | SiNi | -0.52 ± 0.02 |
| Ni 2p | SiNi | Ni1 | 4 | SiNi | the reference |
| In 3d | S3 | In1 | 1 | In | +0.22 ± 0.04 |
| In 3d | S3 | In2 | 1 | In | +0.22 ± 0.03 |
| In 3d | S3 | In3 | 1 | In | +0.02 ± <0.01 |
| In 3d | S3 | In4 | 1 | In | +0.04 ± 0.01 |
| In 3d | S3 | In5 | 1 | In | +0.03 ± <0.01 |
| In 3d | S3 | In6 | 1 | In | -0.06 ± 0.01 |
| In 3d | S3 | In7 | 1 | In | -0.08 ± 0.01 |
| In 3d | S3 | In8 | 1 | In | -0.04 ± 0.01 |
| In 3d | S3 | In9 | 1 | In | +0.22 ± 0.03 |
| In 3d | S3 | In10 | 1 | In | +0.23 ± 0.03 |
| In 3d | S3 | In11 | 1 | In | -0.03 ± 0.01 |
| In 3d | S3 | In12 | 1 | In | -0.02 ± 0.01 |
| In 3d | S3 | In13 | 1 | In | -0.05 ± 0.01 |
| In 3d | S3 | In14 | 1 | In | +0.04 ± 0.01 |
| In 3d | S3 | In15 | 1 | In | -0.04 ± 0.01 |
| In 3d | S3 | In16 | 1 | In | -0.10 ± 0.03 |
| In 3d | In | In1 | 1 | In | the reference |

### Wall times

Each is the whole time from the start to the converged result. Like runs can differ several times over from one machine to another.

```
VASP, r²SCAN, core levels, In2Ni3Si3 (S3), 64 atoms, 500 eV, 9×7×1 k-points: 390.2 min on 16 virtual CPU cores (Intel(R) Xeon(R) Processor @ 2.80GHz)
VASP, LAK, core levels, In2Ni3Si3 (S3), 64 atoms, 500 eV, 9×7×1 k-points: 271.9 min on 16 virtual CPU cores (AMD EPYC)
VASP, r²SCAN, core levels, SiNi, 8 atoms, 500 eV, 10×7×6 k-points: 1.4 min on 16 virtual CPU cores (AMD EPYC)
VASP, LAK, core levels, SiNi, 8 atoms, 500 eV, 10×7×6 k-points: 1.8 min on 16 virtual CPU cores (AMD EPYC)
VASP, r²SCAN, core levels, In, 1 atoms, 500 eV, 12×12×12 k-points: 0.23 min on 16 virtual CPU cores (AMD EPYC)
VASP, LAK, core levels, In, 1 atoms, 500 eV, 12×12×12 k-points: 0.33 min on 16 virtual CPU cores (AMD EPYC)
```

## Valence photoemission of In2Ni3Si3, polymorph S3

An X-ray ejects a valence electron from close to a nucleus, where its orbital is much as in the free atom. So the spectrum is the density of filled states, with each element's s, p, d and f parts weighted by that atomic shell's cross-section: I(E) = Σ (σ/s) × D(E), with s the share that is explained below. The weights fall at different rates as the photons harden, so two photon energies tell the orbitals apart.

The states are from r²SCAN, at a cutoff of 500 eV, on the structure that r²SCAN+rVV10 relaxed, and are repeated in LAK, a meta-GGA of another design, for an error bar. Their energies are Kohn–Sham levels, which put localised bands at too small a binding energy. Spin–orbit splitting, satellites, lifetimes and the angle of emission are left out. Spectra are broadened to 0.6 eV at half height.

A cross-section is for a whole electron, while D(E) counts only the part of each state that lies inside the atoms' spheres. So each cross-section is divided by the share of the free atom's orbital that lies inside the same sphere. That is rough where the share is small, as for a cation's empty outer shells.

Nothing bound by more than 34 eV is shown.

Polymorph S3 has the space group P1 and 64 atoms in its cell. Taken as metals: In2Ni3Si3, SiNi, In. Within 0.1 Å S3 has the symmetry Cm, so small splittings between sites which that makes alike may be left over from the relaxation.

For reference, SiNi and In are relaxed in the same way and put through the same calculation. They made up the lowest mixture of competing phases at 0 K in the learned potential of the structure search. DFT may favour another mixture, so a sample that split could hold other phases, with other spectra.

The cross-sections are calculated for free atoms in their ground configurations, in the Hartree–Fock–Slater model, without relativity. For each electron of a shell l they are σ = (4π²αω/3)[l R(l − 1)² + (l + 1) R(l + 1)²]/(2l + 1), with R the radial dipole integral to the continuum. Each orbital is given the cross-section of the element's outermost shell of that kind. Where the filled s or p shell beneath is in the valence too, states within 6 eV of that deep band's peak are given the deep shell's cross-section instead. A d or f part with no such shell in the valence is mostly the neighbours' tails, and gets no weight.

| Shell | Level in the free atom (eV) | Barns per electron at 1.5 keV | Barns per electron at 6 keV | Radius set for the sphere (Å) | Share inside it |
| --- | --- | --- | --- | --- | --- |
| Si 3s | -13.6 | 538 | 16.4 | 1.11 | 0.571 |
| Si 3p | -6.5 | 92.5 | 0.771 | 1.11 | 0.358 |
| Ni 4s | -7.9 | 370 | 19.3 | 1.24 | 0.391 |
| Ni 4p | -3.7 | 98.6 | 1.93 | 1.24 | 0.119 |
| Ni 3d | -15.2 | 661 | 2.87 | 1.24 | 0.979 |
| In 5s | -10.2 | 504 | 34.4 | 1.42 | 0.597 |
| In 5p | -4.7 | 265 | 11.4 | 1.42 | 0.294 |
| In 4d | -26.2 | 3090 | 38.9 | 1.42 | 0.992 |

### In2Ni3Si3, polymorph S3

In r²SCAN, on a 10×8×1 mesh, the Fermi level is at 8.2281 eV. The settings and the last cycles are below, and then, as a sample of VASP's projections, those of the highest filled band at the first k-point. The atoms are 24 Si, 24 Ni, 16 In, in that order.

```
ENCUT = 500
ISMEAR = 0
SIGMA = 0.1
METAGGA = R2SCAN
LORBIT = 1
RWIGS = 1.11 1.24 1.42

       N       E                     dE             d eps       ncg     rms          rms(c)
DAV:  21    -0.898668984419E+03    0.12266E-03   -0.78142E-04 38736   0.551E-01    0.658E-02
DAV:  22    -0.898668952651E+03    0.31768E-04   -0.22954E-04 31816   0.265E-01
   1 F= -.89866895E+03 E0= -.89862056E+03  d E =-.967763E-01

band   363 # energy    8.09201576 # occ.  1.94577005
ion      s     py     pz     px    dxy    dyz    dz2    dxz  x2-y2  fy3x2   fxyz   fyz2    fz3   fxz2   fzx2    fx3    tot
    1  0.001  0.000  0.000  0.000  0.000  0.000  0.000  0.000  0.000  0.000  0.000  0.000  0.000  0.000  0.000  0.000  0.001
    2  0.000  0.000  0.000  0.000  0.000  0.000  0.000  0.000  0.000  0.000  0.000  0.000  0.000  0.000  0.000  0.000  0.000
    3  0.001  0.000  0.001  0.000  0.000  0.000  0.000  0.000  0.000  0.000  0.000  0.000  0.000  0.000  0.000  0.000  0.002
    4  0.000  0.000  0.004  0.000  0.000  0.000  0.000  0.000  0.000  0.000  0.000  0.000  0.000  0.000  0.000  0.000  0.004
    5  0.000  0.000  0.003  0.000  0.000  0.000  0.001  0.000  0.000  0.000  0.000  0.000  0.000  0.000  0.000  0.000  0.004
    6  0.002  0.000  0.003  0.000  0.000  0.000  0.000  0.000  0.000  0.000  0.000  0.000  0.000  0.000  0.000  0.000  0.005
    7  0.000  0.000  0.000  0.000  0.000  0.000  0.000  0.000  0.000  0.000  0.000  0.000  0.000  0.000  0.000  0.000  0.000
    8  0.001  0.002  0.000  0.000  0.000  0.000  0.000  0.000  0.000  0.000  0.000  0.000  0.000  0.000  0.000  0.000  0.004
    9  0.000  0.001  0.004  0.000  0.000  0.000  0.001  0.000  0.000  0.000  0.000  0.000  0.000  0.000  0.000  0.000  0.007
   10  0.000  0.000  0.000  0.000  0.000  0.000  0.000  0.000  0.000  0.000  0.000  0.000  0.000  0.000  0.000  0.000  0.000
   11  0.000  0.000  0.000  0.000  0.000  0.000  0.000  0.000  0.000  0.000  0.000  0.000  0.000  0.000  0.000  0.000  0.000
   12  0.001  0.000  0.000  0.000  0.000  0.000  0.000  0.000  0.000  0.000  0.000  0.000  0.000  0.000  0.000  0.000  0.002
   13  0.000  0.000  0.000  0.000  0.000  0.000  0.000  0.000  0.000  0.000  0.000  0.000  0.000  0.000  0.000  0.000  0.000
   14  0.001  0.000  0.001  0.000  0.000  0.000  0.000  0.000  0.000  0.000  0.000  0.000  0.000  0.000  0.000  0.000  0.001
   15  0.000  0.000  0.004  0.000  0.000  0.000  0.000  0.000  0.000  0.000  0.000  0.000  0.000  0.000  0.000  0.000  0.004
   16  0.001  0.000  0.000  0.000  0.000  0.000  0.000  0.000  0.000  0.000  0.000  0.000  0.000  0.000  0.000  0.000  0.001
   17  0.002  0.000  0.003  0.000  0.000  0.000  0.000  0.000  0.000  0.000  0.000  0.000  0.000  0.000  0.000  0.000  0.005
   18  0.000  0.000  0.003  0.000  0.000  0.000  0.001  0.000  0.000  0.000  0.000  0.000  0.000  0.000  0.000  0.000  0.003
   19  0.001  0.002  0.000  0.000  0.000  0.000  0.000  0.000  0.000  0.000  0.000  0.000  0.000  0.000  0.000  0.000  0.005
   20  0.000  0.000  0.000  0.000  0.000  0.000  0.000  0.000  0.000  0.000  0.000  0.000  0.000  0.000  0.000  0.000  0.000
   21  0.000  0.000  0.000  0.000  0.000  0.000  0.000  0.000  0.000  0.000  0.000  0.000  0.000  0.000  0.000  0.000  0.000
   22  0.001  0.001  0.004  0.000  0.000  0.000  0.001  0.000  0.000  0.000  0.000  0.000  0.000  0.000  0.000  0.000  0.007
   23  0.001  0.000  0.001  0.000  0.000  0.000  0.000  0.000  0.000  0.000  0.000  0.000  0.000  0.000  0.000  0.000  0.002
   24  0.000  0.000  0.000  0.000  0.000  0.000  0.000  0.000  0.000  0.000  0.000  0.000  0.000  0.000  0.000  0.000  0.000
   25  0.000  0.000  0.001  0.000  0.000  0.001  0.002  0.000  0.000  0.000  0.000  0.000  0.000  0.000  0.000  0.000  0.004
   26  0.000  0.000  0.000  0.000  0.000  0.000  0.003  0.000  0.000  0.000  0.000  0.000  0.000  0.000  0.000  0.000  0.003
   27  0.000  0.000  0.002  0.000  0.000  0.000  0.009  0.000  0.008  0.000  0.000  0.000  0.000  0.000  0.000  0.000  0.018
   28  0.000  0.000  0.003  0.000  0.000  0.000  0.000  0.000  0.011  0.000  0.000  0.000  0.000  0.000  0.000  0.000  0.015
   29  0.000  0.000  0.000  0.000  0.000  0.004  0.000  0.000  0.003  0.000  0.000  0.000  0.000  0.000  0.000  0.000  0.008
   30  0.001  0.000  0.000  0.000  0.000  0.005  0.011  0.000  0.001  0.000  0.000  0.000  0.000  0.000  0.000  0.000  0.017
   31  0.000  0.000  0.000  0.000  0.000  0.000  0.000  0.000  0.000  0.000  0.000  0.000  0.000  0.000  0.000  0.000  0.001
   32  0.000  0.000  0.001  0.000  0.000  0.016  0.017  0.000  0.000  0.000  0.000  0.000  0.000  0.000  0.000  0.000  0.035
   33  0.000  0.000  0.000  0.000  0.000  0.000  0.000  0.000  0.003  0.000  0.000  0.000  0.000  0.000  0.000  0.000  0.003
   34  0.000  0.000  0.000  0.000  0.000  0.000  0.004  0.000  0.001  0.000  0.000  0.000  0.000  0.000  0.000  0.000  0.005
   35  0.001  0.000  0.006  0.000  0.000  0.003  0.027  0.000  0.000  0.000  0.000  0.000  0.000  0.000  0.000  0.000  0.038
   36  0.000  0.000  0.000  0.000  0.000  0.000  0.001  0.000  0.000  0.000  0.000  0.000  0.000  0.000  0.000  0.000  0.002
   37  0.000  0.000  0.000  0.000  0.000  0.000  0.003  0.000  0.000  0.000  0.000  0.000  0.000  0.000  0.000  0.000  0.003
   38  0.000  0.000  0.001  0.000  0.000  0.001  0.001  0.000  0.000  0.000  0.000  0.000  0.000  0.000  0.000  0.000  0.003
   39  0.000  0.000  0.000  0.000  0.000  0.000  0.001  0.000  0.001  0.000  0.000  0.000  0.000  0.000  0.000  0.000  0.002
   40  0.000  0.000  0.000  0.000  0.000  0.000  0.004  0.000  0.000  0.000  0.000  0.000  0.000  0.000  0.000  0.000  0.005
   41  0.001  0.000  0.000  0.000  0.000  0.004  0.012  0.000  0.001  0.000  0.000  0.000  0.000  0.000  0.000  0.000  0.018
   42  0.000  0.000  0.000  0.000  0.000  0.004  0.000  0.000  0.003  0.000  0.000  0.000  0.000  0.000  0.000  0.000  0.007
   43  0.000  0.000  0.001  0.000  0.000  0.016  0.020  0.000  0.000  0.000  0.000  0.000  0.000  0.000  0.000  0.000  0.038
   44  0.000  0.000  0.000  0.000  0.000  0.000  0.001  0.000  0.000  0.000  0.000  0.000  0.000  0.000  0.000  0.000  0.002
   45  0.000  0.000  0.002  0.000  0.000  0.000  0.009  0.000  0.006  0.000  0.000  0.000  0.000  0.000  0.000  0.000  0.018
   46  0.000  0.000  0.003  0.000  0.000  0.000  0.000  0.000  0.010  0.000  0.000  0.000  0.000  0.000  0.000  0.000  0.015
   47  0.000  0.000  0.000  0.000  0.000  0.000  0.000  0.000  0.000  0.000  0.000  0.000  0.000  0.000  0.000  0.000  0.001
   48  0.001  0.000  0.007  0.000  0.000  0.004  0.028  0.000  0.000  0.000  0.000  0.000  0.000  0.000  0.000  0.000  0.041
   49  0.006  0.000  0.001  0.000  0.000  0.000  0.000  0.000  0.000  0.000  0.000  0.000  0.000  0.000  0.000  0.000  0.008
   50  0.002  0.000  0.000  0.000  0.000  0.000  0.001  0.000  0.000  0.000  0.000  0.000  0.000  0.000  0.000  0.000  0.003
   51  0.002  0.014  0.002  0.000  0.000  0.000  0.003  0.000  0.000  0.000  0.000  0.000  0.000  0.000  0.000  0.000  0.021
   52  0.008  0.010  0.037  0.000  0.000  0.001  0.002  0.000  0.000  0.000  0.000  0.000  0.000  0.000  0.000  0.000  0.060
   53  0.004  0.013  0.001  0.000  0.000  0.000  0.002  0.000  0.000  0.000  0.000  0.000  0.000  0.000  0.000  0.000  0.020
   54  0.000  0.000  0.000  0.000  0.000  0.000  0.000  0.000  0.000  0.000  0.000  0.000  0.000  0.000  0.000  0.000  0.001
   55  0.000  0.000  0.000  0.000  0.000  0.000  0.000  0.000  0.000  0.000  0.000  0.000  0.000  0.000  0.000  0.000  0.000
   56  0.000  0.004  0.010  0.000  0.000  0.001  0.000  0.000  0.000  0.000  0.000  0.000  0.000  0.000  0.000  0.000  0.015
   57  0.001  0.000  0.000  0.000  0.000  0.000  0.001  0.000  0.000  0.000  0.000  0.000  0.000  0.000  0.000  0.000  0.002
   58  0.006  0.000  0.001  0.000  0.000  0.000  0.000  0.000  0.000  0.000  0.000  0.000  0.000  0.000  0.000  0.000  0.008
   59  0.040  0.000  0.000  0.000  0.000  0.000  0.004  0.000  0.002  0.000  0.000  0.000  0.000  0.000  0.000  0.000  0.046
   60  0.001  0.000  0.000  0.000  0.000  0.000  0.000  0.000  0.000  0.000  0.000  0.000  0.000  0.000  0.000  0.000  0.001
   61  0.000  0.001  0.000  0.000  0.000  0.000  0.000  0.000  0.000  0.000  0.000  0.000  0.000  0.000  0.000  0.000  0.001
   62  0.008  0.010  0.041  0.000  0.000  0.001  0.001  0.000  0.000  0.000  0.000  0.000  0.000  0.000  0.000  0.000  0.062
   63  0.000  0.004  0.010  0.000  0.000  0.001  0.000  0.000  0.000  0.000  0.000  0.000  0.000  0.000  0.000  0.000  0.017
   64  0.000  0.000  0.000  0.000  0.000  0.000  0.000  0.000  0.000  0.000  0.000  0.000  0.000  0.000  0.000  0.000  0.000
tot    0.099  0.068  0.166  0.000  0.000  0.068  0.173  0.000  0.052  0.001  0.000  0.001  0.001  0.000  0.001  0.000  0.629
```

In LAK, on a 10×8×1 mesh, the Fermi level is at 8.5116 eV. The settings and the last cycles are below, and then, as a sample of VASP's projections, those of the highest filled band at the first k-point. The atoms are 24 Si, 24 Ni, 16 In, in that order.

```
ENCUT = 500
ISMEAR = 0
SIGMA = 0.1
METAGGA = LAK
LORBIT = 1
RWIGS = 1.11 1.24 1.42

       N       E                     dE             d eps       ncg     rms          rms(c)
DAV:  22     0.539370777010E+03   -0.73090E-04   -0.28346E-04 33472   0.442E-01    0.407E-02
DAV:  23     0.539370778172E+03    0.11619E-05   -0.98051E-05 24504   0.239E-01
   1 F= 0.53937078E+03 E0= 0.53941857E+03  d E =-.955911E-01

band   363 # energy    8.37567314 # occ.  1.94547731
ion      s     py     pz     px    dxy    dyz    dz2    dxz  x2-y2  fy3x2   fxyz   fyz2    fz3   fxz2   fzx2    fx3    tot
    1  0.001  0.000  0.000  0.000  0.000  0.000  0.000  0.000  0.000  0.000  0.000  0.000  0.000  0.000  0.000  0.000  0.001
    2  0.000  0.000  0.000  0.000  0.000  0.000  0.000  0.000  0.000  0.000  0.000  0.000  0.000  0.000  0.000  0.000  0.000
    3  0.000  0.000  0.000  0.000  0.000  0.000  0.000  0.000  0.000  0.000  0.000  0.000  0.000  0.000  0.000  0.000  0.001
    4  0.000  0.000  0.003  0.000  0.000  0.000  0.000  0.000  0.000  0.000  0.000  0.000  0.000  0.000  0.000  0.000  0.004
    5  0.000  0.000  0.003  0.000  0.000  0.000  0.001  0.000  0.000  0.000  0.000  0.000  0.000  0.000  0.000  0.000  0.003
    6  0.002  0.000  0.003  0.000  0.000  0.000  0.000  0.000  0.000  0.000  0.000  0.000  0.000  0.000  0.000  0.000  0.005
    7  0.000  0.000  0.000  0.000  0.000  0.000  0.000  0.000  0.000  0.000  0.000  0.000  0.000  0.000  0.000  0.000  0.000
    8  0.001  0.002  0.000  0.000  0.000  0.000  0.000  0.000  0.000  0.000  0.000  0.000  0.000  0.000  0.000  0.000  0.004
    9  0.000  0.001  0.004  0.000  0.000  0.000  0.001  0.000  0.000  0.000  0.000  0.000  0.000  0.000  0.000  0.000  0.006
   10  0.000  0.000  0.000  0.000  0.000  0.000  0.000  0.000  0.000  0.000  0.000  0.000  0.000  0.000  0.000  0.000  0.000
   11  0.000  0.000  0.000  0.000  0.000  0.000  0.000  0.000  0.000  0.000  0.000  0.000  0.000  0.000  0.000  0.000  0.000
   12  0.001  0.000  0.000  0.000  0.000  0.000  0.000  0.000  0.000  0.000  0.000  0.000  0.000  0.000  0.000  0.000  0.002
   13  0.000  0.000  0.000  0.000  0.000  0.000  0.000  0.000  0.000  0.000  0.000  0.000  0.000  0.000  0.000  0.000  0.000
   14  0.001  0.000  0.000  0.000  0.000  0.000  0.000  0.000  0.000  0.000  0.000  0.000  0.000  0.000  0.000  0.000  0.001
   15  0.000  0.000  0.004  0.000  0.000  0.000  0.000  0.000  0.000  0.000  0.000  0.000  0.000  0.000  0.000  0.000  0.004
   16  0.001  0.000  0.000  0.000  0.000  0.000  0.000  0.000  0.000  0.000  0.000  0.000  0.000  0.000  0.000  0.000  0.001
   17  0.002  0.000  0.003  0.000  0.000  0.000  0.000  0.000  0.000  0.000  0.000  0.000  0.000  0.000  0.000  0.000  0.005
   18  0.000  0.000  0.003  0.000  0.000  0.000  0.001  0.000  0.000  0.000  0.000  0.000  0.000  0.000  0.000  0.000  0.004
   19  0.001  0.002  0.000  0.000  0.000  0.000  0.000  0.000  0.000  0.000  0.000  0.000  0.000  0.000  0.000  0.000  0.004
   20  0.000  0.000  0.000  0.000  0.000  0.000  0.000  0.000  0.000  0.000  0.000  0.000  0.000  0.000  0.000  0.000  0.000
   21  0.000  0.000  0.000  0.000  0.000  0.000  0.000  0.000  0.000  0.000  0.000  0.000  0.000  0.000  0.000  0.000  0.000
   22  0.000  0.001  0.004  0.000  0.000  0.000  0.001  0.000  0.000  0.000  0.000  0.000  0.000  0.000  0.000  0.000  0.007
   23  0.001  0.000  0.000  0.000  0.000  0.000  0.000  0.000  0.000  0.000  0.000  0.000  0.000  0.000  0.000  0.000  0.002
   24  0.000  0.000  0.000  0.000  0.000  0.000  0.000  0.000  0.000  0.000  0.000  0.000  0.000  0.000  0.000  0.000  0.000
   25  0.000  0.000  0.001  0.000  0.000  0.001  0.002  0.000  0.000  0.000  0.000  0.000  0.000  0.000  0.000  0.000  0.004
   26  0.000  0.000  0.000  0.000  0.000  0.000  0.003  0.000  0.000  0.000  0.000  0.000  0.000  0.000  0.000  0.000  0.003
   27  0.000  0.000  0.001  0.000  0.000  0.000  0.009  0.000  0.007  0.000  0.000  0.000  0.000  0.000  0.000  0.000  0.018
   28  0.000  0.000  0.003  0.000  0.000  0.000  0.000  0.000  0.011  0.000  0.000  0.000  0.000  0.000  0.000  0.000  0.015
   29  0.000  0.000  0.000  0.000  0.000  0.003  0.000  0.000  0.003  0.000  0.000  0.000  0.000  0.000  0.000  0.000  0.006
   30  0.001  0.000  0.000  0.000  0.000  0.004  0.011  0.000  0.001  0.000  0.000  0.000  0.000  0.000  0.000  0.000  0.017
   31  0.000  0.000  0.000  0.000  0.000  0.000  0.001  0.000  0.000  0.000  0.000  0.000  0.000  0.000  0.000  0.000  0.001
   32  0.000  0.000  0.001  0.000  0.000  0.017  0.017  0.000  0.000  0.000  0.000  0.000  0.000  0.000  0.000  0.000  0.036
   33  0.000  0.000  0.000  0.000  0.000  0.000  0.000  0.000  0.002  0.000  0.000  0.000  0.000  0.000  0.000  0.000  0.003
   34  0.000  0.000  0.000  0.000  0.000  0.000  0.004  0.000  0.000  0.000  0.000  0.000  0.000  0.000  0.000  0.000  0.005
   35  0.001  0.000  0.006  0.000  0.000  0.003  0.029  0.000  0.000  0.000  0.000  0.000  0.000  0.000  0.000  0.000  0.039
   36  0.000  0.000  0.000  0.000  0.000  0.000  0.001  0.000  0.000  0.000  0.000  0.000  0.000  0.000  0.000  0.000  0.001
   37  0.000  0.000  0.000  0.000  0.000  0.000  0.003  0.000  0.000  0.000  0.000  0.000  0.000  0.000  0.000  0.000  0.004
   38  0.000  0.000  0.001  0.000  0.000  0.001  0.002  0.000  0.000  0.000  0.000  0.000  0.000  0.000  0.000  0.000  0.004
   39  0.000  0.000  0.000  0.000  0.000  0.000  0.001  0.000  0.001  0.000  0.000  0.000  0.000  0.000  0.000  0.000  0.002
   40  0.000  0.000  0.000  0.000  0.000  0.000  0.004  0.000  0.000  0.000  0.000  0.000  0.000  0.000  0.000  0.000  0.004
   41  0.001  0.000  0.000  0.000  0.000  0.004  0.012  0.000  0.001  0.000  0.000  0.000  0.000  0.000  0.000  0.000  0.018
   42  0.000  0.000  0.000  0.000  0.000  0.003  0.000  0.000  0.003  0.000  0.000  0.000  0.000  0.000  0.000  0.000  0.007
   43  0.000  0.000  0.001  0.000  0.000  0.017  0.018  0.000  0.000  0.000  0.000  0.000  0.000  0.000  0.000  0.000  0.037
   44  0.000  0.000  0.000  0.000  0.000  0.000  0.001  0.000  0.000  0.000  0.000  0.000  0.000  0.000  0.000  0.000  0.001
   45  0.000  0.000  0.002  0.000  0.000  0.000  0.008  0.000  0.007  0.000  0.000  0.000  0.000  0.000  0.000  0.000  0.018
   46  0.000  0.000  0.003  0.000  0.000  0.000  0.000  0.000  0.010  0.000  0.000  0.000  0.000  0.000  0.000  0.000  0.015
   47  0.000  0.000  0.000  0.000  0.000  0.000  0.000  0.000  0.000  0.000  0.000  0.000  0.000  0.000  0.000  0.000  0.001
   48  0.001  0.000  0.006  0.000  0.000  0.004  0.029  0.000  0.000  0.000  0.000  0.000  0.000  0.000  0.000  0.000  0.040
   49  0.004  0.000  0.001  0.000  0.000  0.000  0.000  0.000  0.000  0.000  0.000  0.000  0.000  0.000  0.000  0.000  0.006
   50  0.001  0.000  0.000  0.000  0.000  0.000  0.001  0.000  0.000  0.000  0.000  0.000  0.000  0.000  0.000  0.000  0.002
   51  0.003  0.012  0.001  0.000  0.000  0.000  0.002  0.000  0.000  0.000  0.000  0.000  0.000  0.000  0.000  0.000  0.020
   52  0.011  0.010  0.038  0.000  0.000  0.001  0.002  0.000  0.000  0.000  0.000  0.000  0.000  0.000  0.000  0.000  0.063
   53  0.004  0.012  0.001  0.000  0.000  0.000  0.002  0.000  0.000  0.000  0.000  0.000  0.000  0.000  0.000  0.000  0.020
   54  0.001  0.000  0.000  0.000  0.000  0.000  0.000  0.000  0.000  0.000  0.000  0.000  0.000  0.000  0.000  0.000  0.001
   55  0.000  0.000  0.000  0.000  0.000  0.000  0.000  0.000  0.000  0.000  0.000  0.000  0.000  0.000  0.000  0.000  0.000
   56  0.000  0.004  0.010  0.000  0.000  0.001  0.000  0.000  0.000  0.000  0.000  0.000  0.000  0.000  0.000  0.000  0.015
   57  0.001  0.000  0.000  0.000  0.000  0.000  0.001  0.000  0.000  0.000  0.000  0.000  0.000  0.000  0.000  0.000  0.002
   58  0.005  0.000  0.001  0.000  0.000  0.000  0.000  0.000  0.000  0.000  0.000  0.000  0.000  0.000  0.000  0.000  0.007
   59  0.047  0.000  0.000  0.000  0.000  0.000  0.004  0.000  0.002  0.000  0.000  0.000  0.000  0.000  0.000  0.000  0.054
   60  0.001  0.000  0.000  0.000  0.000  0.000  0.000  0.000  0.000  0.000  0.000  0.000  0.000  0.000  0.000  0.000  0.001
   61  0.000  0.000  0.000  0.000  0.000  0.000  0.000  0.000  0.000  0.000  0.000  0.000  0.000  0.000  0.000  0.000  0.000
   62  0.011  0.010  0.039  0.000  0.000  0.001  0.002  0.000  0.000  0.000  0.000  0.000  0.000  0.000  0.000  0.000  0.063
   63  0.000  0.004  0.010  0.000  0.000  0.001  0.000  0.000  0.000  0.000  0.000  0.000  0.000  0.000  0.000  0.000  0.016
   64  0.000  0.000  0.000  0.000  0.000  0.000  0.000  0.000  0.000  0.000  0.000  0.000  0.000  0.000  0.000  0.000  0.000
tot    0.108  0.064  0.158  0.000  0.000  0.067  0.174  0.000  0.052  0.001  0.000  0.001  0.001  0.000  0.001  0.000  0.627
```

The filled states of r²SCAN, per eV and atom, summed from VASP's projections with a Gaussian of standard deviation 0.15 eV, and the two spectra in barns per eV and atom, are below. Rows with next to no filled states are left out.

| Binding energy (eV) | Si s | Si p | Si d | Ni s | Ni p | Ni d | In s | In p | In d | At 1.5 keV | At 6 keV |
| --- | --- | --- | --- | --- | --- | --- | --- | --- | --- | --- | --- |
| -0.4 | 0.000 | 0.000 | 0.000 | 0.000 | 0.000 | 0.001 | 0.000 | 0.000 | 0.000 | 10.1 | 0.182 |
| -0.2 | 0.001 | 0.003 | 0.000 | 0.000 | 0.002 | 0.014 | 0.002 | 0.003 | 0.000 | 36.1 | 0.632 |
| 0.0 | 0.003 | 0.011 | 0.002 | 0.002 | 0.007 | 0.064 | 0.007 | 0.011 | 0.002 | 85.6 | 1.44 |
| 0.2 | 0.004 | 0.021 | 0.003 | 0.003 | 0.013 | 0.134 | 0.012 | 0.020 | 0.003 | 147 | 2.33 |
| 0.4 | 0.004 | 0.027 | 0.004 | 0.004 | 0.017 | 0.207 | 0.014 | 0.024 | 0.004 | 202 | 3.01 |
| 0.6 | 0.005 | 0.028 | 0.004 | 0.004 | 0.018 | 0.252 | 0.015 | 0.027 | 0.004 | 238 | 3.4 |
| 0.8 | 0.005 | 0.025 | 0.004 | 0.004 | 0.017 | 0.252 | 0.015 | 0.028 | 0.004 | 260 | 3.58 |
| 1.0 | 0.005 | 0.023 | 0.004 | 0.005 | 0.018 | 0.292 | 0.015 | 0.027 | 0.004 | 289 | 3.71 |
| 1.2 | 0.005 | 0.021 | 0.004 | 0.006 | 0.018 | 0.349 | 0.014 | 0.026 | 0.004 | 345 | 3.92 |
| 1.4 | 0.004 | 0.021 | 0.005 | 0.006 | 0.018 | 0.512 | 0.014 | 0.027 | 0.004 | 442 | 4.3 |
| 1.6 | 0.004 | 0.019 | 0.006 | 0.006 | 0.017 | 0.745 | 0.014 | 0.026 | 0.004 | 556 | 4.73 |
| 1.8 | 0.004 | 0.017 | 0.007 | 0.006 | 0.016 | 0.901 | 0.013 | 0.023 | 0.003 | 646 | 5.03 |
| 2.0 | 0.003 | 0.017 | 0.008 | 0.006 | 0.016 | 0.922 | 0.012 | 0.023 | 0.003 | 706 | 5.24 |
| 2.2 | 0.003 | 0.021 | 0.010 | 0.007 | 0.018 | 1.011 | 0.011 | 0.025 | 0.003 | 763 | 5.53 |
| 2.4 | 0.003 | 0.029 | 0.012 | 0.009 | 0.020 | 1.159 | 0.010 | 0.029 | 0.004 | 800 | 5.79 |
| 2.6 | 0.003 | 0.035 | 0.012 | 0.009 | 0.020 | 1.071 | 0.009 | 0.031 | 0.003 | 774 | 5.72 |
| 2.8 | 0.003 | 0.035 | 0.011 | 0.007 | 0.020 | 0.890 | 0.009 | 0.033 | 0.003 | 702 | 5.37 |
| 3.0 | 0.003 | 0.035 | 0.010 | 0.006 | 0.022 | 0.801 | 0.008 | 0.030 | 0.002 | 640 | 4.99 |
| 3.2 | 0.003 | 0.036 | 0.009 | 0.005 | 0.026 | 0.766 | 0.008 | 0.024 | 0.002 | 608 | 4.77 |
| 3.4 | 0.004 | 0.041 | 0.009 | 0.006 | 0.031 | 0.800 | 0.010 | 0.021 | 0.002 | 584 | 4.7 |
| 3.6 | 0.003 | 0.046 | 0.009 | 0.007 | 0.029 | 0.691 | 0.014 | 0.020 | 0.002 | 528 | 4.58 |
| 3.8 | 0.004 | 0.051 | 0.008 | 0.008 | 0.025 | 0.504 | 0.018 | 0.017 | 0.002 | 451 | 4.39 |
| 4.0 | 0.004 | 0.059 | 0.007 | 0.008 | 0.026 | 0.429 | 0.020 | 0.015 | 0.002 | 396 | 4.31 |
| 4.2 | 0.005 | 0.072 | 0.007 | 0.009 | 0.030 | 0.406 | 0.023 | 0.015 | 0.003 | 368 | 4.39 |
| 4.4 | 0.005 | 0.077 | 0.006 | 0.011 | 0.031 | 0.361 | 0.026 | 0.014 | 0.003 | 346 | 4.49 |
| 4.6 | 0.005 | 0.077 | 0.005 | 0.011 | 0.029 | 0.321 | 0.028 | 0.012 | 0.003 | 323 | 4.54 |
| 4.8 | 0.006 | 0.076 | 0.005 | 0.013 | 0.026 | 0.296 | 0.031 | 0.012 | 0.003 | 298 | 4.56 |
| 5.0 | 0.007 | 0.068 | 0.004 | 0.015 | 0.022 | 0.244 | 0.031 | 0.012 | 0.003 | 268 | 4.54 |
| 5.2 | 0.009 | 0.061 | 0.003 | 0.018 | 0.020 | 0.199 | 0.032 | 0.011 | 0.003 | 234 | 4.48 |
| 5.4 | 0.010 | 0.052 | 0.003 | 0.018 | 0.018 | 0.142 | 0.032 | 0.010 | 0.003 | 200 | 4.36 |
| 5.6 | 0.011 | 0.045 | 0.003 | 0.019 | 0.016 | 0.101 | 0.031 | 0.010 | 0.003 | 173 | 4.27 |
| 5.8 | 0.011 | 0.043 | 0.002 | 0.020 | 0.015 | 0.083 | 0.032 | 0.010 | 0.002 | 157 | 4.27 |
| 6.0 | 0.012 | 0.043 | 0.002 | 0.022 | 0.015 | 0.074 | 0.034 | 0.009 | 0.002 | 149 | 4.29 |
| 6.2 | 0.013 | 0.043 | 0.002 | 0.024 | 0.015 | 0.065 | 0.031 | 0.009 | 0.002 | 139 | 4.21 |
| 6.4 | 0.013 | 0.037 | 0.001 | 0.024 | 0.013 | 0.052 | 0.029 | 0.008 | 0.002 | 125 | 3.95 |
| 6.6 | 0.011 | 0.028 | 0.001 | 0.019 | 0.010 | 0.035 | 0.026 | 0.007 | 0.001 | 109 | 3.67 |
| 6.8 | 0.013 | 0.024 | 0.001 | 0.018 | 0.010 | 0.029 | 0.028 | 0.007 | 0.001 | 102 | 3.58 |
| 7.0 | 0.018 | 0.024 | 0.001 | 0.017 | 0.010 | 0.029 | 0.031 | 0.007 | 0.001 | 101 | 3.66 |
| 7.2 | 0.020 | 0.021 | 0.001 | 0.016 | 0.009 | 0.025 | 0.032 | 0.006 | 0.001 | 98.8 | 3.68 |
| 7.4 | 0.019 | 0.019 | 0.001 | 0.016 | 0.008 | 0.021 | 0.031 | 0.005 | 0.001 | 93.3 | 3.56 |
| 7.6 | 0.018 | 0.016 | 0.001 | 0.015 | 0.007 | 0.017 | 0.030 | 0.005 | 0.001 | 85.1 | 3.28 |
| 7.8 | 0.019 | 0.012 | 0.001 | 0.011 | 0.006 | 0.014 | 0.023 | 0.004 | 0.001 | 77.5 | 2.89 |
| 8.0 | 0.028 | 0.007 | 0.001 | 0.006 | 0.006 | 0.017 | 0.015 | 0.003 | 0.001 | 76.9 | 2.66 |
| 8.2 | 0.040 | 0.007 | 0.001 | 0.006 | 0.008 | 0.020 | 0.016 | 0.003 | 0.001 | 84.8 | 2.79 |
| 8.4 | 0.048 | 0.008 | 0.001 | 0.007 | 0.010 | 0.020 | 0.018 | 0.003 | 0.001 | 94.3 | 3.11 |
| 8.6 | 0.051 | 0.008 | 0.001 | 0.009 | 0.011 | 0.018 | 0.020 | 0.003 | 0.001 | 98.4 | 3.32 |
| 8.8 | 0.046 | 0.008 | 0.001 | 0.009 | 0.010 | 0.014 | 0.021 | 0.003 | 0.001 | 97.1 | 3.36 |
| 9.0 | 0.046 | 0.008 | 0.001 | 0.009 | 0.010 | 0.012 | 0.021 | 0.003 | 0.001 | 95.2 | 3.33 |
| 9.2 | 0.050 | 0.008 | 0.001 | 0.009 | 0.011 | 0.011 | 0.018 | 0.002 | 0.001 | 94.4 | 3.27 |
| 9.4 | 0.052 | 0.008 | 0.001 | 0.011 | 0.012 | 0.010 | 0.016 | 0.002 | 0.001 | 91.6 | 3.15 |
| 9.6 | 0.046 | 0.007 | 0.001 | 0.012 | 0.010 | 0.008 | 0.012 | 0.002 | 0.001 | 84.7 | 2.89 |
| 9.8 | 0.044 | 0.007 | 0.001 | 0.012 | 0.010 | 0.007 | 0.007 | 0.001 | 0.001 | 76.3 | 2.55 |
| 10.0 | 0.042 | 0.006 | 0.000 | 0.011 | 0.009 | 0.006 | 0.004 | 0.001 | 0.001 | 68.4 | 2.24 |
| 10.2 | 0.036 | 0.005 | 0.000 | 0.010 | 0.007 | 0.004 | 0.003 | 0.001 | 0.001 | 63.2 | 2.06 |
| 10.4 | 0.039 | 0.005 | 0.000 | 0.011 | 0.007 | 0.004 | 0.003 | 0.001 | 0.001 | 61.4 | 2.01 |
| 10.6 | 0.036 | 0.005 | 0.000 | 0.011 | 0.006 | 0.003 | 0.003 | 0.001 | 0.001 | 61.1 | 2.04 |
| 10.8 | 0.037 | 0.005 | 0.000 | 0.012 | 0.006 | 0.003 | 0.004 | 0.001 | 0.001 | 61.7 | 2.08 |
| 11.0 | 0.040 | 0.005 | 0.000 | 0.013 | 0.007 | 0.003 | 0.004 | 0.001 | 0.001 | 60.8 | 2.05 |
| 11.2 | 0.036 | 0.004 | 0.000 | 0.011 | 0.006 | 0.002 | 0.003 | 0.001 | 0.001 | 55.1 | 1.86 |
| 11.4 | 0.025 | 0.003 | 0.000 | 0.008 | 0.004 | 0.001 | 0.002 | 0.001 | 0.001 | 48.6 | 1.64 |
| 11.6 | 0.029 | 0.003 | 0.000 | 0.010 | 0.004 | 0.001 | 0.001 | 0.001 | 0.001 | 48.2 | 1.63 |
| 11.8 | 0.035 | 0.003 | 0.000 | 0.014 | 0.005 | 0.001 | 0.002 | 0.001 | 0.001 | 49.9 | 1.71 |
| 12.0 | 0.029 | 0.003 | 0.000 | 0.011 | 0.004 | 0.001 | 0.002 | 0.001 | 0.001 | 47.8 | 1.66 |
| 12.2 | 0.026 | 0.002 | 0.000 | 0.011 | 0.003 | 0.001 | 0.002 | 0.000 | 0.001 | 44.9 | 1.59 |
| 12.4 | 0.027 | 0.002 | 0.000 | 0.012 | 0.003 | 0.001 | 0.002 | 0.000 | 0.001 | 43.8 | 1.58 |
| 12.6 | 0.028 | 0.002 | 0.000 | 0.014 | 0.002 | 0.001 | 0.002 | 0.000 | 0.001 | 41.2 | 1.5 |
| 12.8 | 0.021 | 0.001 | 0.000 | 0.011 | 0.002 | 0.000 | 0.002 | 0.000 | 0.000 | 34.5 | 1.27 |
| 13.0 | 0.014 | 0.001 | 0.000 | 0.008 | 0.001 | 0.000 | 0.001 | 0.000 | 0.000 | 27.3 | 1.01 |
| 13.2 | 0.015 | 0.001 | 0.000 | 0.008 | 0.001 | 0.000 | 0.001 | 0.000 | 0.000 | 22.8 | 0.853 |
| 13.4 | 0.012 | 0.000 | 0.000 | 0.007 | 0.000 | 0.000 | 0.001 | 0.000 | 0.000 | 18.5 | 0.696 |
| 13.6 | 0.008 | 0.000 | 0.000 | 0.005 | 0.000 | 0.000 | 0.000 | 0.000 | 0.000 | 12.4 | 0.47 |
| 13.8 | 0.002 | 0.000 | 0.000 | 0.001 | 0.000 | 0.000 | 0.000 | 0.000 | 0.000 | 6.11 | 0.229 |
| 14.4 | 0.000 | 0.000 | 0.000 | 0.000 | 0.000 | 0.000 | 0.000 | 0.000 | 0.004 | 272 | 3.43 |
| 14.6 | 0.000 | 0.000 | 0.000 | 0.000 | 0.000 | 0.000 | 0.000 | 0.000 | 0.104 | 1210 | 15.2 |
| 14.8 | 0.000 | 0.000 | 0.000 | 0.000 | 0.000 | 0.000 | 0.000 | 0.000 | 0.807 | 3370 | 42.5 |
| 15.0 | 0.000 | 0.000 | 0.000 | 0.000 | 0.000 | 0.000 | 0.001 | 0.001 | 2.265 | 6240 | 78.7 |
| 15.2 | 0.001 | 0.000 | 0.000 | 0.001 | 0.000 | 0.000 | 0.001 | 0.001 | 3.054 | 8150 | 103 |
| 15.4 | 0.001 | 0.000 | 0.000 | 0.001 | 0.001 | 0.001 | 0.002 | 0.001 | 2.982 | 7900 | 99.7 |
| 15.6 | 0.001 | 0.000 | 0.000 | 0.001 | 0.001 | 0.001 | 0.001 | 0.001 | 1.906 | 5740 | 72.5 |
| 15.8 | 0.001 | 0.000 | 0.000 | 0.001 | 0.000 | 0.000 | 0.000 | 0.000 | 0.753 | 3080 | 38.8 |
| 16.0 | 0.000 | 0.000 | 0.000 | 0.000 | 0.000 | 0.000 | 0.000 | 0.000 | 0.170 | 1190 | 15 |
| 16.2 | 0.000 | 0.000 | 0.000 | 0.000 | 0.000 | 0.000 | 0.000 | 0.000 | 0.013 | 317 | 4.01 |

The peaks at 1.5 keV are below. A peak's place in LAK is the energy that has the same share of the electrons above it.

| Phase | Binding energy (eV) | In LAK (eV) | Height (b/eV per atom) | Made of |
| --- | --- | --- | --- | --- |
| S3 | 2.4 ± <0.1 | 2.4 | 800 | Ni d 90% |
| S3 | 15.3 ± 0.3 | 15.6 | 8320 | In d 100% |

### SiNi, a competing phase

In r²SCAN, on a 11×7×7 mesh, the Fermi level is at 10.0350 eV. The settings and the last cycles are below, and then, as a sample of VASP's projections, those of the highest filled band at the first k-point. The atoms are 4 Si, 4 Ni, in that order.

```
ENCUT = 500
ISMEAR = 0
SIGMA = 0.1
METAGGA = R2SCAN
LORBIT = 1
RWIGS = 1.11 1.24

       N       E                     dE             d eps       ncg     rms          rms(c)
DAV:   8    -0.903064176095E+02    0.15273E-04   -0.18666E-05  8472   0.196E-01    0.677E-03
DAV:   9    -0.903064194466E+02   -0.18371E-05   -0.71100E-06  8352   0.105E-01
   1 F= -.90306419E+02 E0= -.90301020E+02  d E =-.107982E-01

band    44 # energy    8.95802557 # occ.  2.00000000
ion      s     py     pz     px    dxy    dyz    dz2    dxz  x2-y2  fy3x2   fxyz   fyz2    fz3   fxz2   fzx2    fx3    tot
    1  0.000  0.076  0.000  0.000  0.000  0.000  0.000  0.000  0.000  0.001  0.000  0.000  0.000  0.000  0.000  0.000  0.077
    2  0.000  0.076  0.000  0.000  0.000  0.000  0.000  0.000  0.000  0.001  0.000  0.000  0.000  0.000  0.000  0.000  0.077
    3  0.000  0.076  0.000  0.000  0.000  0.000  0.000  0.000  0.000  0.001  0.000  0.000  0.000  0.000  0.000  0.000  0.077
    4  0.000  0.076  0.000  0.000  0.000  0.000  0.000  0.000  0.000  0.001  0.000  0.000  0.000  0.000  0.000  0.000  0.077
    5  0.000  0.041  0.000  0.000  0.000  0.017  0.000  0.000  0.000  0.002  0.000  0.001  0.000  0.000  0.000  0.000  0.062
    6  0.000  0.041  0.000  0.000  0.000  0.017  0.000  0.000  0.000  0.002  0.000  0.001  0.000  0.000  0.000  0.000  0.062
    7  0.000  0.041  0.000  0.000  0.000  0.017  0.000  0.000  0.000  0.002  0.000  0.001  0.000  0.000  0.000  0.000  0.062
    8  0.000  0.041  0.000  0.000  0.000  0.017  0.000  0.000  0.000  0.002  0.000  0.001  0.000  0.000  0.000  0.000  0.062
tot    0.000  0.469  0.000  0.000  0.002  0.066  0.000  0.000  0.000  0.010  0.001  0.006  0.000  0.000  0.000  0.000  0.554
```

In LAK, on a 11×7×7 mesh, the Fermi level is at 10.2280 eV. The settings and the last cycles are below, and then, as a sample of VASP's projections, those of the highest filled band at the first k-point. The atoms are 4 Si, 4 Ni, in that order.

```
ENCUT = 500
ISMEAR = 0
SIGMA = 0.1
METAGGA = LAK
LORBIT = 1
RWIGS = 1.11 1.24

       N       E                     dE             d eps       ncg     rms          rms(c)
DAV:   9     0.119790271523E+02    0.25724E-04   -0.65730E-06  8256   0.112E-01    0.207E-03
DAV:  10     0.119790219592E+02   -0.51931E-05   -0.43693E-06  7944   0.717E-02
   1 F= 0.11979022E+02 E0= 0.11984618E+02  d E =-.111913E-01

band    44 # energy    9.09380840 # occ.  2.00000000
ion      s     py     pz     px    dxy    dyz    dz2    dxz  x2-y2  fy3x2   fxyz   fyz2    fz3   fxz2   fzx2    fx3    tot
    1  0.000  0.075  0.000  0.000  0.000  0.000  0.000  0.000  0.000  0.001  0.000  0.000  0.000  0.000  0.000  0.000  0.076
    2  0.000  0.075  0.000  0.000  0.000  0.000  0.000  0.000  0.000  0.001  0.000  0.000  0.000  0.000  0.000  0.000  0.076
    3  0.000  0.075  0.000  0.000  0.000  0.000  0.000  0.000  0.000  0.001  0.000  0.000  0.000  0.000  0.000  0.000  0.076
    4  0.000  0.075  0.000  0.000  0.000  0.000  0.000  0.000  0.000  0.001  0.000  0.000  0.000  0.000  0.000  0.000  0.076
    5  0.000  0.040  0.000  0.000  0.000  0.019  0.000  0.000  0.000  0.002  0.000  0.001  0.000  0.000  0.000  0.000  0.063
    6  0.000  0.040  0.000  0.000  0.000  0.019  0.000  0.000  0.000  0.002  0.000  0.001  0.000  0.000  0.000  0.000  0.063
    7  0.000  0.040  0.000  0.000  0.000  0.019  0.000  0.000  0.000  0.002  0.000  0.001  0.000  0.000  0.000  0.000  0.063
    8  0.000  0.040  0.000  0.000  0.000  0.019  0.000  0.000  0.000  0.002  0.000  0.001  0.000  0.000  0.000  0.000  0.063
tot    0.000  0.459  0.000  0.000  0.001  0.075  0.000  0.000  0.000  0.011  0.001  0.006  0.000  0.000  0.000  0.000  0.553
```

The filled states of r²SCAN, per eV and atom, summed from VASP's projections with a Gaussian of standard deviation 0.15 eV, and the two spectra in barns per eV and atom, are below. Rows with next to no filled states are left out.

| Binding energy (eV) | Si s | Si p | Si d | Ni s | Ni p | Ni d | At 1.5 keV | At 6 keV |
| --- | --- | --- | --- | --- | --- | --- | --- | --- |
| -0.4 | 0.000 | 0.000 | 0.000 | 0.000 | 0.000 | 0.001 | 8.23 | 0.0769 |
| -0.2 | 0.001 | 0.003 | 0.000 | 0.000 | 0.002 | 0.016 | 27.5 | 0.255 |
| 0.0 | 0.005 | 0.011 | 0.002 | 0.002 | 0.008 | 0.068 | 60.2 | 0.553 |
| 0.2 | 0.007 | 0.018 | 0.002 | 0.003 | 0.012 | 0.112 | 96 | 0.871 |
| 0.4 | 0.007 | 0.023 | 0.003 | 0.005 | 0.015 | 0.152 | 125 | 1.11 |
| 0.6 | 0.007 | 0.024 | 0.003 | 0.005 | 0.016 | 0.176 | 140 | 1.21 |
| 0.8 | 0.005 | 0.020 | 0.002 | 0.005 | 0.014 | 0.170 | 146 | 1.22 |
| 1.0 | 0.004 | 0.021 | 0.002 | 0.005 | 0.016 | 0.170 | 164 | 1.36 |
| 1.2 | 0.006 | 0.033 | 0.005 | 0.005 | 0.030 | 0.213 | 217 | 1.77 |
| 1.4 | 0.008 | 0.048 | 0.007 | 0.007 | 0.046 | 0.353 | 309 | 2.38 |
| 1.6 | 0.009 | 0.049 | 0.009 | 0.008 | 0.048 | 0.512 | 431 | 3 |
| 1.8 | 0.008 | 0.039 | 0.009 | 0.008 | 0.039 | 0.729 | 590 | 3.65 |
| 2.0 | 0.006 | 0.029 | 0.011 | 0.009 | 0.029 | 1.079 | 789 | 4.43 |
| 2.2 | 0.005 | 0.028 | 0.015 | 0.011 | 0.025 | 1.540 | 957 | 5.08 |
| 2.4 | 0.003 | 0.029 | 0.016 | 0.009 | 0.024 | 1.507 | 1000 | 5.21 |
| 2.6 | 0.003 | 0.037 | 0.017 | 0.007 | 0.028 | 1.308 | 955 | 4.97 |
| 2.8 | 0.003 | 0.049 | 0.016 | 0.005 | 0.035 | 1.220 | 923 | 4.88 |
| 3.0 | 0.004 | 0.060 | 0.018 | 0.007 | 0.040 | 1.300 | 944 | 5.1 |
| 3.2 | 0.005 | 0.071 | 0.021 | 0.009 | 0.047 | 1.390 | 976 | 5.37 |
| 3.4 | 0.006 | 0.083 | 0.021 | 0.009 | 0.052 | 1.372 | 968 | 5.42 |
| 3.6 | 0.006 | 0.087 | 0.017 | 0.008 | 0.047 | 1.226 | 921 | 5.26 |
| 3.8 | 0.006 | 0.094 | 0.017 | 0.010 | 0.045 | 1.186 | 858 | 5.07 |
| 4.0 | 0.007 | 0.102 | 0.017 | 0.015 | 0.042 | 1.076 | 764 | 4.82 |
| 4.2 | 0.007 | 0.104 | 0.014 | 0.021 | 0.036 | 0.792 | 626 | 4.38 |
| 4.4 | 0.008 | 0.098 | 0.011 | 0.025 | 0.034 | 0.566 | 477 | 3.79 |
| 4.6 | 0.009 | 0.079 | 0.008 | 0.022 | 0.028 | 0.372 | 348 | 3.17 |
| 4.8 | 0.009 | 0.064 | 0.006 | 0.020 | 0.021 | 0.251 | 260 | 2.71 |
| 5.0 | 0.011 | 0.058 | 0.005 | 0.021 | 0.019 | 0.200 | 218 | 2.59 |
| 5.2 | 0.015 | 0.064 | 0.005 | 0.027 | 0.020 | 0.204 | 205 | 2.69 |
| 5.4 | 0.016 | 0.066 | 0.004 | 0.028 | 0.018 | 0.194 | 194 | 2.74 |
| 5.6 | 0.015 | 0.060 | 0.003 | 0.027 | 0.017 | 0.148 | 175 | 2.67 |
| 5.8 | 0.016 | 0.058 | 0.003 | 0.028 | 0.018 | 0.119 | 158 | 2.64 |
| 6.0 | 0.018 | 0.061 | 0.003 | 0.029 | 0.019 | 0.108 | 150 | 2.69 |
| 6.2 | 0.018 | 0.065 | 0.003 | 0.030 | 0.020 | 0.103 | 145 | 2.73 |
| 6.4 | 0.017 | 0.061 | 0.002 | 0.031 | 0.019 | 0.089 | 137 | 2.73 |
| 6.6 | 0.017 | 0.058 | 0.002 | 0.034 | 0.017 | 0.077 | 124 | 2.64 |
| 6.8 | 0.014 | 0.053 | 0.002 | 0.033 | 0.015 | 0.062 | 103 | 2.31 |
| 7.0 | 0.009 | 0.036 | 0.001 | 0.023 | 0.010 | 0.036 | 72.8 | 1.71 |
| 7.2 | 0.004 | 0.018 | 0.000 | 0.013 | 0.005 | 0.017 | 42.5 | 1.04 |
| 7.4 | 0.002 | 0.005 | 0.000 | 0.004 | 0.002 | 0.004 | 25.5 | 0.627 |
| 7.6 | 0.009 | 0.001 | 0.000 | 0.001 | 0.002 | 0.005 | 33.7 | 0.811 |
| 7.8 | 0.041 | 0.003 | 0.001 | 0.002 | 0.008 | 0.022 | 67.7 | 1.64 |
| 8.0 | 0.078 | 0.006 | 0.001 | 0.007 | 0.016 | 0.039 | 110 | 2.73 |
| 8.2 | 0.097 | 0.009 | 0.002 | 0.012 | 0.020 | 0.044 | 140 | 3.58 |
| 8.4 | 0.099 | 0.011 | 0.002 | 0.016 | 0.021 | 0.041 | 152 | 4.03 |
| 8.6 | 0.099 | 0.013 | 0.002 | 0.020 | 0.022 | 0.036 | 151 | 4.12 |
| 8.8 | 0.089 | 0.013 | 0.002 | 0.022 | 0.020 | 0.030 | 137 | 3.86 |
| 9.0 | 0.065 | 0.012 | 0.001 | 0.020 | 0.015 | 0.019 | 117 | 3.39 |
| 9.2 | 0.059 | 0.012 | 0.001 | 0.021 | 0.013 | 0.016 | 100 | 3 |
| 9.4 | 0.051 | 0.010 | 0.001 | 0.018 | 0.012 | 0.012 | 90.2 | 2.74 |
| 9.6 | 0.052 | 0.010 | 0.001 | 0.018 | 0.012 | 0.010 | 83.8 | 2.58 |
| 9.8 | 0.048 | 0.009 | 0.001 | 0.017 | 0.011 | 0.009 | 77.9 | 2.42 |
| 10.0 | 0.045 | 0.009 | 0.001 | 0.017 | 0.009 | 0.007 | 70.6 | 2.22 |
| 10.2 | 0.036 | 0.007 | 0.000 | 0.013 | 0.007 | 0.005 | 64.3 | 2.03 |
| 10.4 | 0.041 | 0.007 | 0.000 | 0.012 | 0.008 | 0.005 | 62 | 1.94 |
| 10.6 | 0.043 | 0.007 | 0.000 | 0.012 | 0.009 | 0.005 | 60.8 | 1.9 |
| 10.8 | 0.037 | 0.006 | 0.000 | 0.010 | 0.007 | 0.004 | 59.4 | 1.87 |
| 11.0 | 0.041 | 0.006 | 0.000 | 0.012 | 0.008 | 0.004 | 60.2 | 1.92 |
| 11.2 | 0.044 | 0.006 | 0.000 | 0.014 | 0.008 | 0.003 | 61.7 | 1.99 |
| 11.4 | 0.040 | 0.005 | 0.000 | 0.013 | 0.007 | 0.003 | 62.2 | 2.03 |
| 11.6 | 0.043 | 0.005 | 0.000 | 0.015 | 0.007 | 0.002 | 63.5 | 2.11 |
| 11.8 | 0.045 | 0.005 | 0.000 | 0.017 | 0.007 | 0.002 | 64.9 | 2.19 |
| 12.0 | 0.045 | 0.004 | 0.000 | 0.018 | 0.007 | 0.002 | 62.6 | 2.15 |
| 12.2 | 0.036 | 0.003 | 0.000 | 0.015 | 0.005 | 0.001 | 56.2 | 1.96 |
| 12.4 | 0.032 | 0.003 | 0.000 | 0.015 | 0.004 | 0.001 | 49.8 | 1.77 |
| 12.6 | 0.030 | 0.002 | 0.000 | 0.015 | 0.003 | 0.001 | 45.6 | 1.64 |
| 12.8 | 0.028 | 0.002 | 0.000 | 0.014 | 0.002 | 0.000 | 41.8 | 1.53 |
| 13.0 | 0.025 | 0.001 | 0.000 | 0.013 | 0.002 | 0.000 | 36.9 | 1.36 |
| 13.2 | 0.019 | 0.001 | 0.000 | 0.011 | 0.001 | 0.000 | 31.7 | 1.18 |
| 13.4 | 0.019 | 0.001 | 0.000 | 0.011 | 0.001 | 0.000 | 26.7 | 1.01 |
| 13.6 | 0.013 | 0.000 | 0.000 | 0.008 | 0.000 | 0.000 | 20.4 | 0.774 |
| 13.8 | 0.008 | 0.000 | 0.000 | 0.005 | 0.000 | 0.000 | 12.9 | 0.491 |
| 14.0 | 0.003 | 0.000 | 0.000 | 0.002 | 0.000 | 0.000 | 6.15 | 0.236 |

The peaks at 1.5 keV are below. A peak's place in LAK is the energy that has the same share of the electrons above it.

| Phase | Binding energy (eV) | In LAK (eV) | Height (b/eV per atom) | Made of |
| --- | --- | --- | --- | --- |
| SiNi | 2.4 ± <0.1 | 2.4 | 1000 | Ni d 96% |
| SiNi | 8.5 ± 0.1 | 8.6 | 153 | Si s 59%, Ni d 17%, Ni p 11%, Ni s 11% |

### In, a competing phase

In r²SCAN, on a 14×14×14 mesh, the Fermi level is at 5.3876 eV. The settings and the last cycles are below, and then, as a sample of VASP's projections, those of the highest filled band at the first k-point. The atoms are 1 In, in that order.

```
ENCUT = 500
ISMEAR = 0
SIGMA = 0.1
METAGGA = R2SCAN
LORBIT = 1
RWIGS = 1.42

       N       E                     dE             d eps       ncg     rms          rms(c)
DAV:   5    -0.225842210618E+02   -0.19487E-04   -0.46522E-05 11680   0.134E-01    0.600E-03
DAV:   6    -0.225842218819E+02   -0.82009E-06   -0.45633E-06  8958   0.289E-02
   1 F= -.22584222E+02 E0= -.22583050E+02  d E =-.234465E-02

band     6 # energy   -4.66866386 # occ.  2.00000000
ion      s     py     pz     px    dxy    dyz    dz2    dxz  x2-y2  fy3x2   fxyz   fyz2    fz3   fxz2   fzx2    fx3    tot
    1  0.445  0.000  0.000  0.000  0.000  0.000  0.000  0.000  0.000  0.000  0.000  0.000  0.000  0.000  0.000  0.000  0.445
```

In LAK, on a 14×14×14 mesh, the Fermi level is at 5.8150 eV. The settings and the last cycles are below, and then, as a sample of VASP's projections, those of the highest filled band at the first k-point. The atoms are 1 In, in that order.

```
ENCUT = 500
ISMEAR = 0
SIGMA = 0.1
METAGGA = LAK
LORBIT = 1
RWIGS = 1.42

       N       E                     dE             d eps       ncg     rms          rms(c)
DAV:  10     0.289401064604E+02    0.18673E-05   -0.28041E-07  6152   0.148E-02    0.986E-04
DAV:  11     0.289401059566E+02   -0.50375E-06   -0.15425E-07  5918   0.206E-02
   1 F= 0.28940106E+02 E0= 0.28941251E+02  d E =-.229083E-02

band     6 # energy   -4.33043740 # occ.  2.00000000
ion      s     py     pz     px    dxy    dyz    dz2    dxz  x2-y2  fy3x2   fxyz   fyz2    fz3   fxz2   fzx2    fx3    tot
    1  0.437  0.000  0.000  0.000  0.000  0.000  0.001  0.000  0.000  0.000  0.000  0.000  0.000  0.000  0.000  0.000  0.438
```

The filled states of r²SCAN, per eV and atom, summed from VASP's projections with a Gaussian of standard deviation 0.15 eV, and the two spectra in barns per eV and atom, are below. Rows with next to no filled states are left out.

| Binding energy (eV) | In s | In p | In d | At 1.5 keV | At 6 keV |
| --- | --- | --- | --- | --- | --- |
| -0.4 | 0.001 | 0.001 | 0.000 | 13.7 | 0.591 |
| -0.2 | 0.007 | 0.014 | 0.002 | 47.4 | 2.04 |
| 0.0 | 0.031 | 0.061 | 0.007 | 108 | 4.64 |
| 0.2 | 0.058 | 0.117 | 0.013 | 173 | 7.46 |
| 0.4 | 0.073 | 0.132 | 0.016 | 215 | 9.32 |
| 0.6 | 0.080 | 0.141 | 0.017 | 224 | 9.76 |
| 0.8 | 0.066 | 0.126 | 0.013 | 205 | 8.94 |
| 1.0 | 0.050 | 0.093 | 0.009 | 180 | 7.89 |
| 1.2 | 0.053 | 0.099 | 0.010 | 178 | 7.75 |
| 1.4 | 0.056 | 0.128 | 0.013 | 189 | 8.24 |
| 1.6 | 0.061 | 0.123 | 0.012 | 192 | 8.47 |
| 1.8 | 0.068 | 0.104 | 0.011 | 180 | 8.16 |
| 2.0 | 0.068 | 0.082 | 0.008 | 162 | 7.58 |
| 2.2 | 0.064 | 0.072 | 0.007 | 151 | 7.22 |
| 2.4 | 0.070 | 0.082 | 0.007 | 149 | 7.26 |
| 2.6 | 0.067 | 0.068 | 0.006 | 154 | 7.76 |
| 2.8 | 0.117 | 0.060 | 0.007 | 165 | 8.64 |
| 3.0 | 0.128 | 0.058 | 0.007 | 167 | 8.92 |
| 3.2 | 0.095 | 0.050 | 0.006 | 158 | 8.48 |
| 3.4 | 0.107 | 0.038 | 0.007 | 157 | 8.54 |
| 3.6 | 0.133 | 0.031 | 0.009 | 175 | 9.59 |
| 3.8 | 0.171 | 0.036 | 0.011 | 198 | 10.9 |
| 4.0 | 0.173 | 0.038 | 0.012 | 207 | 11.4 |
| 4.2 | 0.161 | 0.038 | 0.011 | 197 | 10.8 |
| 4.4 | 0.135 | 0.034 | 0.010 | 177 | 9.63 |
| 4.6 | 0.111 | 0.030 | 0.008 | 162 | 8.84 |
| 4.8 | 0.125 | 0.036 | 0.008 | 163 | 8.91 |
| 5.0 | 0.131 | 0.039 | 0.008 | 170 | 9.33 |
| 5.2 | 0.146 | 0.044 | 0.009 | 167 | 9.19 |
| 5.4 | 0.112 | 0.033 | 0.006 | 146 | 8.1 |
| 5.6 | 0.083 | 0.024 | 0.005 | 126 | 7.04 |
| 5.8 | 0.098 | 0.028 | 0.005 | 123 | 6.92 |
| 6.0 | 0.105 | 0.029 | 0.005 | 129 | 7.29 |
| 6.2 | 0.112 | 0.030 | 0.005 | 132 | 7.5 |
| 6.4 | 0.111 | 0.029 | 0.005 | 126 | 7.21 |
| 6.6 | 0.092 | 0.023 | 0.004 | 112 | 6.46 |
| 6.8 | 0.075 | 0.017 | 0.003 | 103 | 5.99 |
| 7.0 | 0.097 | 0.021 | 0.003 | 104 | 6.11 |
| 7.2 | 0.097 | 0.020 | 0.003 | 104 | 6.16 |
| 7.4 | 0.085 | 0.016 | 0.002 | 97.6 | 5.85 |
| 7.6 | 0.085 | 0.015 | 0.002 | 91 | 5.51 |
| 7.8 | 0.078 | 0.013 | 0.002 | 85.5 | 5.22 |
| 8.0 | 0.079 | 0.012 | 0.002 | 81.8 | 5.05 |
| 8.2 | 0.081 | 0.011 | 0.001 | 77.9 | 4.86 |
| 8.4 | 0.068 | 0.008 | 0.001 | 72.4 | 4.57 |
| 8.6 | 0.071 | 0.008 | 0.001 | 67.5 | 4.3 |
| 8.8 | 0.066 | 0.006 | 0.001 | 62.2 | 4 |
| 9.0 | 0.058 | 0.005 | 0.000 | 56.3 | 3.66 |
| 9.2 | 0.058 | 0.004 | 0.000 | 50.6 | 3.32 |
| 9.4 | 0.048 | 0.002 | 0.000 | 43.7 | 2.89 |
| 9.6 | 0.042 | 0.001 | 0.000 | 35.2 | 2.35 |
| 9.8 | 0.030 | 0.001 | 0.000 | 25.1 | 1.69 |
| 10.0 | 0.014 | 0.000 | 0.000 | 14.2 | 0.957 |
| 10.2 | 0.003 | 0.000 | 0.000 | 5.73 | 0.387 |
| 14.2 | 0.000 | 0.000 | 0.001 | 393 | 4.95 |
| 14.4 | 0.000 | 0.000 | 0.064 | 2520 | 31.8 |
| 14.6 | 0.000 | 0.000 | 1.154 | 9830 | 124 |
| 14.8 | 0.002 | 0.002 | 7.128 | 23700 | 299 |
| 15.0 | 0.004 | 0.005 | 15.135 | 36500 | 461 |
| 15.2 | 0.007 | 0.007 | 14.824 | 37100 | 468 |
| 15.4 | 0.006 | 0.004 | 8.234 | 25300 | 320 |
| 15.6 | 0.001 | 0.001 | 1.748 | 11400 | 144 |
| 15.8 | 0.000 | 0.000 | 0.120 | 3240 | 40.8 |
| 16.0 | 0.000 | 0.000 | 0.002 | 564 | 7.12 |

The peaks at 1.5 keV are below. A peak's place in LAK is the energy that has the same share of the electrons above it.

| Phase | Binding energy (eV) | In LAK (eV) | Height (b/eV per atom) | Made of |
| --- | --- | --- | --- | --- |
| In | 0.6 ± <0.1 | 0.6 | 224 | In p 52%, In s 27%, In d 21% |
| In | 1.5 ± 0.1 | 1.6 | 193 | In p 55%, In s 26%, In d 19% |
| In | 4.0 ± 0.1 | 4.1 | 207 | In s 67%, In d 17%, In p 16% |
| In | 15.1 ± 0.3 | 15.4 | 38700 | In d 100% |

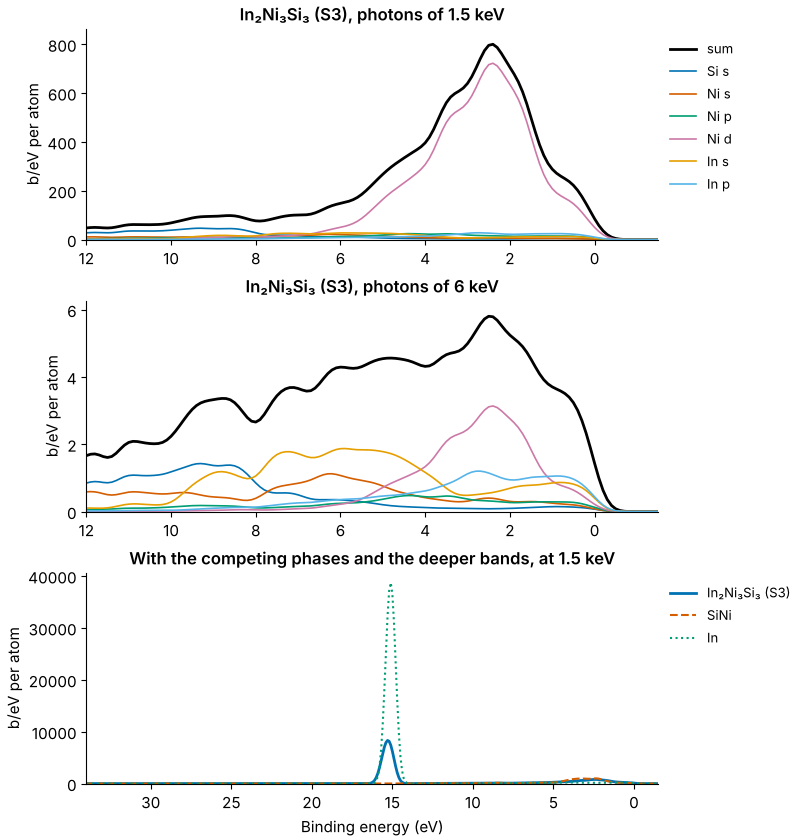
The valence photoemission of In2Ni3Si3 (S3) in r²SCAN without spin–orbit coupling, by orbital at two photon energies, and beside its competing phases. Each crystal's energies are counted from its own valence top, or Fermi level if it has no gap, and lines are drawn 0.6 eV wide. The first two panels are scaled to the upper band, so a deeper peak may run off them.

### Wall times

Each is the whole time from the start to the converged result. Like runs can differ several times over from one machine to another.

```
VASP, r²SCAN, valence states, In2Ni3Si3 (S3), 64 atoms, 500 eV, 10×8×1 k-points: 292.0 min on 16 virtual CPU cores (AMD EPYC)
VASP, LAK, valence states, In2Ni3Si3 (S3), 64 atoms, 500 eV, 10×8×1 k-points: 423.3 min on 16 virtual CPU cores (Intel(R) Xeon(R) Processor)
VASP, r²SCAN, valence states, SiNi, 8 atoms, 500 eV, 11×7×7 k-points: 1.4 min on 16 virtual CPU cores (AMD EPYC)
VASP, LAK, valence states, SiNi, 8 atoms, 500 eV, 11×7×7 k-points: 1.1 min on 16 virtual CPU cores (Intel(R) Xeon(R) Processor)
VASP, r²SCAN, valence states, In, 1 atoms, 500 eV, 14×14×14 k-points: 0.33 min on 16 virtual CPU cores (Intel(R) Xeon(R) Processor @ 2.80GHz)
VASP, LAK, valence states, In, 1 atoms, 500 eV, 14×14×14 k-points: 0.32 min on 16 virtual CPU cores (AMD EPYC)
```

## Surface energies, cleavage and equilibrium shape of In₂Ni₃Si₃, polymorph S3

### Set-up

The slabs are cut from polymorph S3, as DFT relaxed it. Miller indices refer to the conventional P1 cell with a = 3.753, b = 4.750 and c = 54.648 Å, α = 88.1°, β = 88.1° and γ = 90.0°.

A face's energy γ is what it costs to make a unit of its area, found from a slab with two faces: γ = (E_slab − N e_crystal)/2A, where the slab has N atoms and A is the area of one side. It sets which faces a crystal shows, where it cleaves, and how much small particles or thin films pay for their surface.

The many faces and cuts are ranked first in PET-MAD, an open machine-learned potential trained on r²SCAN, with the D3 dispersion correction added. D3 alone treats Ni as Cu. The faces tried are the lattice's densest planes and those whose planes of atoms lie furthest apart. Each is cut between every two planes of atoms, through a plane whose atoms can be shared between the two sides, and along the path that breaks the weakest bonds, which needn't be flat. Every slab has the crystal's own composition. The lowest cuts are relaxed with their middle held, first in their own symmetry and then after a random shake of 0.1 Å.

### The ranking in PET-MAD

| Face | Spacing of lattice planes (Å) | Widest empty space between planes of atoms (Å) | Faces of its kind, with their opposites |
| --- | --- | --- | --- |
| (001) | 54.59 | 1.95 | 2 |
| (010) | 4.75 | 0.23 | 2 |
| (011) | 4.74 | 0.22 | 2 |
| (0 1 −1) | 4.72 | 0.23 | 2 |
| (012) | 4.70 | 0.21 | 2 |
| (0 1 −2) | 4.65 | 0.25 | 2 |
| (013) | 4.63 | 0.22 | 2 |
| (0 1 −3) | 4.56 | 0.21 | 2 |
| (014) | 4.53 | 0.40 | 2 |
| (0 1 −4) | 4.44 | 0.27 | 2 |
| (201) | 1.88 | 1.84 | 2 |
| (0 1 −7) | 4.00 | 0.74 | 2 |
| (1 2 10) | 1.91 | 0.74 | 2 |
| (−1 2 9) | 1.91 | 0.72 | 2 |

(201), (1 2 10) and (−1 2 9) gave no usable slab, being too large or rejected as below.

For the cuts that were relaxed the program returned the following, with energies in J/m². Each relaxation has at most 90 steps, and a shake is kept only if it gains over 0.02 J/m² and 4%. A result is rejected if an atom moves over 3 Å, atoms come too close, the slab swells by 2.4 Å or its surface energy falls below −0.03 J/m², which may also drop a real reconstruction. Broken bonds are counted for one surface cell, whose area is given. A bond's cutoff is put in the widest gap among that pair's distances in the crystal, between 1.15 and 1.4 times the shortest, which gives 3.55 Å for In–In, 3.42 Å for In–Ni, 3.62 Å for In–Si, 3.03 Å for Ni–Ni and 2.92 Å for Ni–Si.

| Face | Atoms | Area (Å²) | Like sides | Broken bonds | Largest move (Å) | As cut | Relaxed | Shaken |
| --- | --- | --- | --- | --- | --- | --- | --- | --- |
| (001) | 128 | 35.7 | no | 7 In–In | 1.20 | 0.547 | 0.490 | 0.472 |
| (001) | 128 | 35.7 | no | 7 In–In | 0.73 | 0.549 | 0.503 | 0.503 |
| (001) | 64 | 17.8 | no | 3 In–In | 0.23 | 0.560 | 0.517 | 0.517 |
| (001) | 64 | 17.8 | no | 4 In–In | 0.86 | 0.573 | 0.524 | 0.524 |
| (0 1 −7) | 192 | 243.5 | no | 32 Ni–Si, 20 In–In, 8 In–Ni, 16 Ni–Ni, 8 In–Si | 0.44 | 1.586 | 1.455 | 1.455 |
| (0 1 −7) | 192 | 243.5 | no | 22 In–In, 32 Ni–Si, 16 Ni–Ni, 8 In–Ni, 8 In–Si | 0.82 | 1.612 | 1.480 | 1.480 |
| (0 1 −4) | 192 | 219.3 | no | 8 Ni–Ni, 28 Ni–Si, 8 In–Ni, 18 In–In | 0.55 | 1.749 | 1.570 | 1.570 |
| (0 1 −4) | 192 | 219.3 | no | 32 Ni–Si, 16 Ni–Ni, 8 In–Ni, 8 In–Si, 17 In–In | 0.59 | 1.749 | 1.578 | 1.578 |
| (0 1 −4) | 192 | 219.3 | no | 32 Ni–Si, 12 In–Ni, 16 Ni–Ni, 4 In–Si, 18 In–In | 0.61 | 1.746 | 1.609 | 1.609 |
| (0 1 −3) | 128 | 213.6 | no | 28 Ni–Si, 8 Ni–Ni, 16 In–In, 8 In–Ni | 0.73 | 1.779 | 1.611 | 1.611 |
| (0 1 −3) | 128 | 213.6 | no | 30 Ni–Si, 2 In–Si, 18 In–In, 7 In–Ni, 8 Ni–Ni | 0.68 | 1.825 | 1.637 (cut to 15 steps, as more were rejected) | rejected |
| (0 1 −3) | 128 | 213.6 | no | 12 In–Ni, 32 Ni–Si, 16 Ni–Ni, 4 In–Si, 16 In–In | 0.70 | 1.774 | 1.643 | 1.643 |
| (0 1 −1) | 128 | 206.3 | no | 35 Ni–Si, 8 In–Si, 16 In–In, 5 In–Ni, 10 Ni–Ni | 1.47 | 1.891 | 1.660 | 1.660 |
| (0 1 −2) | 128 | 209.2 | no | 28 Ni–Si, 8 Ni–Ni, 16 In–In, 6 In–Ni, 2 In–Si | 0.73 | 1.813 | 1.671 | 1.671 |
| (0 1 −1) | 128 | 206.3 | no | 8 Ni–Ni, 28 Ni–Si, 4 In–Si, 4 In–Ni, 16 In–In | 0.64 | 1.840 | 1.671 | 1.671 |
| (012) | 128 | 206.8 | no | 36 Ni–Si, 11 In–Si, 12 Ni–Ni, 17 In–In, 4 In–Ni | 1.57 | 1.901 | 1.677 | 1.677 |
| (0 1 −3) | 128 | 213.6 | no | 28 Ni–Si, 2 In–Si, 8 Ni–Ni, 6 In–Ni, 18 In–In | 0.60 | 1.794 | 1.678 | 1.679 |
| (0 1 −2) | 128 | 209.2 | no | 16 In–In, 7 In–Ni, 9 In–Si, 32 Ni–Si, 16 Ni–Ni | 0.83 | 1.833 | 1.683 | 1.683 |
| (013) | 128 | 210.1 | no | 33 Ni–Si, 8 In–Si, 8 In–Ni, 16 Ni–Ni, 19 In–In | 2.44 | 1.889 | 1.694 | 1.694 |
| (014) | 128 | 214.7 | no | 36 Ni–Si, 12 Ni–Ni, 8 In–Ni, 9 In–Si, 18 In–In | 2.02 | 1.907 | 1.705 | 1.705 |
| (0 1 −2) | 128 | 209.2 | no | 4 In–Si, 28 Ni–Si, 8 Ni–Ni, 4 In–Ni, 18 In–In | 0.59 | 1.833 | 1.717 | 1.717 |
| (014) | 128 | 214.7 | no | 37 Ni–Si, 6 In–Ni, 12 Ni–Ni, 9 In–Si, 18 In–In | 1.81 | 1.923 | 1.719 | 1.719 |
| (011) | 128 | 205.1 | no | 19 In–In, 1 In–Ni, 7 In–Si, 28 Ni–Si, 8 Ni–Ni | 2.06 | 1.884 | 1.721 | 1.721 |
| (010) | 128 | 205.0 | no | 16 In–In, 4 In–Si, 4 In–Ni, 28 Ni–Si, 8 Ni–Ni | 0.50 | 1.854 | 1.726 | 1.726 |
| (0 1 −2) | 128 | 209.2 | no | 16 In–In, 4 In–Si, 12 In–Ni, 32 Ni–Si, 16 Ni–Ni | 0.30 | 1.812 | 1.727 | 1.727 |
| (011) | 128 | 205.1 | no | 17 In–In, 3 In–Ni, 5 In–Si, 28 Ni–Si, 8 Ni–Ni | 0.42 | 1.863 | 1.737 | 1.737 |
| (0 1 −1) | 128 | 206.3 | no | 17 In–In, 11 In–Ni, 5 In–Si, 32 Ni–Si, 16 Ni–Ni | 0.33 | 1.846 | 1.749 | 1.749 |
| (010) | 128 | 205.0 | no | 8 Ni–Ni, 28 Ni–Si, 17 In–In, 3 In–Ni, 5 In–Si | 0.50 | 1.863 | 1.771 | 1.771 |
| (013) | 128 | 210.1 | no | 8 In–Si, 28 Ni–Si, 8 Ni–Ni, 21 In–In | 0.35 | 1.864 | 1.789 | 1.789 |
| (010) | 128 | 205.0 | no | 8 Ni–Ni, 28 Ni–Si, 21 In–In, 1 In–Ni, 7 In–Si | 2.81 | 1.897 | 1.790 | 1.790 |
| (012) | 128 | 206.8 | no | 6 In–Si, 28 Ni–Si, 18 In–In, 2 In–Ni, 8 Ni–Ni | 0.37 | 1.864 | 1.796 | 1.796 |

A face's best cut is its lowest, though a tie within 5% goes to one with like sides, and then to the one with fewest atoms. The whole ranking took 24 minutes on a machine with 16 CPU cores.

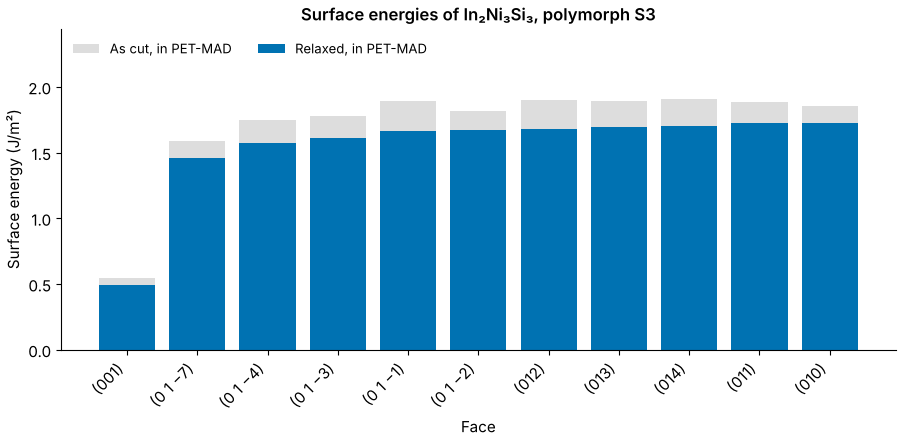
The energy of each face's best cut, before and after relaxing in PET-MAD.

### The slabs' thickness

Low cuts are relaxed again in PET-MAD, and then with more repeats and a deeper skin of free atoms. They aren't shaken, so they can lie above the ranking's values. It returned:

| Face | Atoms | Thickness (Å) | Energy (eV) | Crystal's energy per atom (eV) | γ (J/m²) |
| --- | --- | --- | --- | --- | --- |
| (001) | 128 | 54.59 | −741.3020 | −5.808467 | 0.4903 |
| (001) | 256 | 109.17 | −1484.7970 | −5.808467 | 0.4877 |

### Result

No slab was finished in DFT. In PET-MAD the lowest face is (001) at 0.49 J/m². Its cut breaks 7 In–In bonds in each surface cell. Making two such faces takes 2γ = 0.98 J/m², or 61 meV/Å². In PET-MAD the 11 faces run from 0.49 to 1.73 J/m².

### Limits

The faces are clean, in vacuum and at 0 K, and have the crystal's own composition. A rearrangement that one shake missed, a reconstruction in a larger cell, another termination or adsorbed molecules could lower them. In PET-MAD an atom moves over 2 Å on (013), (014) and (011), which may be a reaction. DFT didn't check that, and the ranking depends on it. (001) has no DFT value, since its run didn't finish. PET-MAD's values have no error bar. No equilibrium shape is given, since too few faces were ranked to enclose one.

## Adsorption of small molecules on In₂Ni₃Si₃, polymorph S3

### Set-up

The slabs are cut from polymorph S3, as DFT relaxed it. Its indices are those of the surface energies.

The adsorption energy is E = E_both − E_slab − E_molecule, which is negative where the molecule binds. It bears on how the crystal takes to air, and on its use as a sensor or a catalyst.

The face is (001), on its best cut. It is the upper side of the (001) slab, whose other side differs and isn't searched. It is in a slab of 256 atoms whose surface cell is 7.51 by 9.50 Å at 90.0°, with one molecule in it. The sites are searched in PET-MAD, an open machine-learned potential trained on r²SCAN, with the D3 dispersion correction added. D3 alone treats Ni as Cu. In each try the molecule is turned at random, lowered at a random place until it touches, and relaxed together with 10 of the slab's atoms. Those over 4 Å under the top are held. Water is also started split, as OH and H. A molecule counts as split if its own bonds have changed. After each try the molecule is taken away and the face relaxed again. If that lies over 0.05 eV under the clean face, the molecule has also set off a change of the face, and E_slab is the changed face's energy. A try doesn't count if it gains over 6 eV, if it only swaps an H with the slab, or if the molecule or a piece of it ends over 4.5 Å from the slab.

### The search

PET-MAD returned −1482.5505 eV for the clean slab, and the following for the molecules alone.

| Molecule | Energy (eV) | Bonds (Å) |
| --- | --- | --- |
| H₂O | −15.3019 | O–H 0.96, O–H 0.96 |
| CO₂ | −24.7570 | C–O 1.16, C–O 1.16 |
| CO | −16.0395 | O–C 1.13 |
| NH₃ | −20.7768 | N–H 1.01, N–H 1.01, N–H 1.01 |

#### H₂O

The contacts are the shortest distance from each of the molecule's elements to the slab, and name the molecule's atom first. The height is its mean above the face's outermost atom.

| Started | Ended | Energy (eV) | E_slab (eV) | Adsorption energy (eV) | Its bonds (Å) | Closest contacts (Å) | Height (Å) | Face's largest move (Å) | Counts |
| --- | --- | --- | --- | --- | --- | --- | --- | --- | --- |
| whole | whole | −1498.2147 | −1482.5505 | −0.362 | O–H 0.97, O–H 0.97 | O–In 2.55, H–In 2.85 | 0.58 | 2.03 | yes |
| whole | whole | −1498.2579 | −1482.6033 | −0.353 | O–H 0.97, O–H 0.97 | O–In 2.53, H–In 2.92 | 0.63 | 1.87 | yes |
| whole | whole | −1498.2571 | −1482.6032 | −0.352 | O–H 0.97, O–H 0.97 | O–In 2.54, H–In 2.97 | 0.67 | 1.95 | yes |
| whole | whole | −1498.2546 | −1482.6038 | −0.349 | O–H 0.97, O–H 0.97 | O–In 2.54, H–In 2.92 | 0.70 | 1.80 | yes |
| whole | whole | −1498.0722 | −1482.6207 | −0.150 | O–H 0.96, O–H 0.97 | O–In 2.89, H–In 2.96 | 1.41 | 0.97 | yes |
| whole | whole | −1498.1421 | −1482.7202 | −0.120 | O–H 0.96, O–H 0.97 | O–In 2.83, H–In 2.95 | 0.59 | 2.20 | yes |
| whole | whole | −1498.0307 | −1482.6201 | −0.109 | O–H 0.96, O–H 0.96 | H–In 3.17, O–In 3.41 | 1.68 | 1.07 | yes |
| split | split | −1497.9437 | −1482.7205 | 0.079 | O–H 0.96 | H–In 1.83, O–In 2.24 | 0.54 | 1.83 | yes |
| split | split | −1497.9431 | −1482.7200 | 0.079 | O–H 0.96 | H–In 1.83, O–In 2.24 | 0.47 | 1.67 | yes |
| split | split | −1497.7820 | −1482.6208 | 0.141 | O–H 0.96 | H–In 1.81, O–In 2.12 | −0.36 | 1.29 | yes |
| split | split | −1497.7127 | −1482.6198 | 0.209 | O–H 0.97 | H–In 1.74, O–In 2.11 | −0.55 | 1.25 | yes |
| split | split | −1497.7406 | −1482.7212 | 0.283 | O–H 0.97 | H–In 1.79, O–In 2.15 | 0.24 | 1.12 | yes |
| split | split | −1497.4918 | −1482.7205 | 0.531 | O–H 0.97 | H–In 1.91, O–In 2.20 | −1.25 | 0.81 | yes |
| split | split | −1497.3772 | −1482.6174 | 0.542 | O–H 0.96 | H–In 1.77, O–In 2.02 | 0.85 | 1.51 | yes |

#### CO₂

| Started | Ended | Energy (eV) | E_slab (eV) | Adsorption energy (eV) | Its bonds (Å) | Closest contacts (Å) | Height (Å) | Face's largest move (Å) | Counts |
| --- | --- | --- | --- | --- | --- | --- | --- | --- | --- |
| whole | whole | −1507.6489 | −1482.6196 | −0.272 | C–O 1.16, C–O 1.16 | O–In 3.67, C–In 3.87 | 1.36 | 1.09 | yes |
| whole | whole | −1507.6217 | −1482.6051 | −0.260 | C–O 1.16, C–O 1.16 | O–In 3.66, C–In 3.68 | 1.66 | 1.50 | yes |
| whole | whole | −1507.6143 | −1482.6191 | −0.238 | C–O 1.16, C–O 1.16 | O–In 3.55, C–In 3.87 | 1.15 | 0.98 | yes |
| whole | whole | −1507.5846 | −1482.6071 | −0.220 | C–O 1.16, C–O 1.16 | O–In 3.67, C–In 3.84 | 2.59 | 1.39 | yes |
| whole | whole | −1507.5932 | −1482.6204 | −0.216 | C–O 1.16, C–O 1.16 | O–In 3.75, C–In 3.85 | 2.73 | 1.03 | yes |
| whole | whole | −1507.5823 | −1482.6200 | −0.205 | C–O 1.16, C–O 1.16 | O–In 3.84, C–In 4.01 | 2.78 | 1.05 | yes |
| whole | whole | −1507.5782 | −1482.6201 | −0.201 | C–O 1.16, C–O 1.16 | O–In 3.73, C–In 4.28 | 3.00 | 0.95 | yes |

#### CO

| Started | Ended | Energy (eV) | E_slab (eV) | Adsorption energy (eV) | Its bonds (Å) | Closest contacts (Å) | Height (Å) | Face's largest move (Å) | Counts |
| --- | --- | --- | --- | --- | --- | --- | --- | --- | --- |
| whole | whole | −1498.6942 | −1482.6210 | −0.034 | O–C 1.13 | C–In 3.54, O–In 4.18 | 2.50 | 1.02 | yes |
| whole | whole | −1498.6844 | −1482.6210 | −0.024 | O–C 1.13 | C–In 3.50, O–In 3.94 | 1.70 | 0.95 | yes |
| whole | whole | −1498.6824 | −1482.6206 | −0.022 | O–C 1.13 | C–In 3.62, O–In 3.95 | 2.71 | 1.02 | yes |
| whole | whole | −1498.6805 | −1482.6210 | −0.020 | O–C 1.13 | O–In 3.98, C–In 4.04 | 2.60 | 0.99 | yes |
| whole | whole | −1498.6786 | −1482.6198 | −0.019 | O–C 1.13 | C–In 4.06, O–In 4.08 | 2.07 | 1.07 | yes |
| whole | whole | −1498.6754 | −1482.6206 | −0.015 | O–C 1.13 | C–In 3.83, O–In 4.20 | 2.91 | 1.01 | yes |
| whole | whole | −1498.6003 | −1482.5505 | −0.010 | O–C 1.13 | C–In 3.91, O–In 4.18 | 1.40 | 0.10 | yes |

#### NH₃

| Started | Ended | Energy (eV) | E_slab (eV) | Adsorption energy (eV) | Its bonds (Å) | Closest contacts (Å) | Height (Å) | Face's largest move (Å) | Counts |
| --- | --- | --- | --- | --- | --- | --- | --- | --- | --- |
| whole | whole | −1503.8630 | −1482.6028 | −0.483 | N–H 1.01, N–H 1.02, N–H 1.02 | N–In 2.51, H–In 3.00 | 1.11 | 1.98 | yes |
| whole | whole | −1503.6380 | −1482.6206 | −0.241 | N–H 1.01, N–H 1.01, N–H 1.01 | N–In 2.71, H–In 3.16 | 1.60 | 1.14 | yes |
| whole | whole | −1503.6978 | −1482.7208 | −0.200 | N–H 1.01, N–H 1.01, N–H 1.02 | N–In 2.61, H–In 3.06 | 0.82 | 2.14 | yes |
| whole | whole | −1503.8883 | −1483.0126 | −0.099 | N–H 1.01, N–H 1.01, N–H 1.02 | N–In 2.50, H–In 2.94 | 2.20 | 3.84 | yes, though still falling |
| whole | whole | −1503.4932 | −1482.6188 | −0.098 | N–H 1.01, N–H 1.01, N–H 1.01 | H–In 3.12, N–In 4.08 | 2.02 | 0.94 | yes |
| whole | whole | −1503.4835 | −1482.6209 | −0.086 | N–H 1.01, N–H 1.01, N–H 1.01 | H–In 3.12, N–In 3.92 | 2.68 | 1.01 | yes |
| whole | whole | −1503.4315 | −1482.6206 | −0.034 | N–H 1.01, N–H 1.01, N–H 1.01 | H–In 3.15, N–In 4.15 | 3.28 | 0.99 | yes |

For the most strongly bound try, NH₃, E = −1503.8630 − (−1482.6028) − (−20.7768) = −0.483 eV. The whole search took 19 minutes on a machine with 60 CPU cores.

### Result

| Molecule | PET-MAD (eV) | Closest contacts (Å) |
| --- | --- | --- |
| NH₃ | −0.48 | N–In 2.51, H–In 3.00 |
| H₂O | −0.36 | O–In 2.55, H–In 2.85 |
| CO₂ | −0.27 | O–In 3.67, C–In 3.87 |
| CO | −0.03 | C–In 3.54, O–In 4.18 |
| H₂O, split | 0.08 | H–In 1.83, O–In 2.24 |

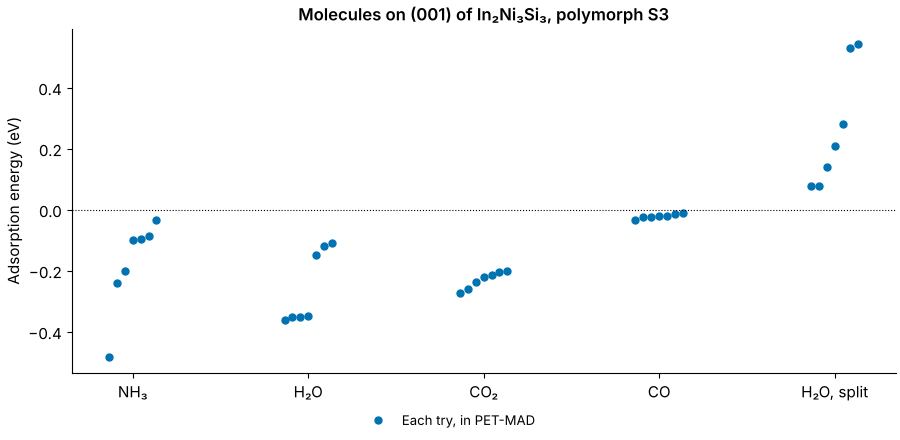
The adsorption energy at the end of each try that counts. Below zero the molecule is bound.

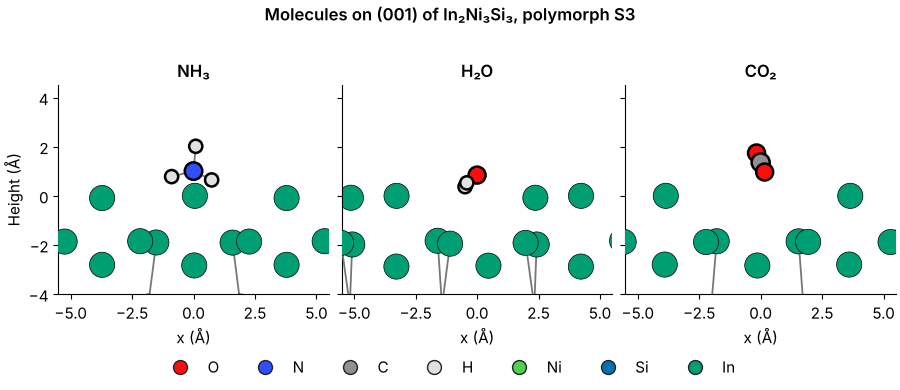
The geometries of the most strongly bound molecules in PET-MAD, seen along y, with a slice of the slab 7.2 Å deep. The molecule's atoms have heavy outlines and are drawn in front, and heights are from the face's outermost atom, which can lie outside the slice.

### Limits

These are static energies at 0 K for one molecule in each cell, with no zero-point energy or entropy. No barrier to splitting was calculated, and a search from random starts can miss the lowest site. Molecules with a spin, such as O₂, were left out, as PET-MAD has none. CO₂ was only started straight, and its lowest try stayed nearly so. Bent and bonded to the face, it might bind far more strongly. Under NH₃ an atom of the face moves 2.0 Å. Under H₂O an atom of the face moves 2.0 Å. Under CO₂ an atom of the face moves 1.1 Å. Under CO an atom of the face moves 1.0 Å. Under H₂O, split, an atom of the face moves 1.8 Å. No try has a value in DFT, so these have no error bar.
